# Simulated properties of TbPrHf2F14, polymorph S51

The nominal charges in TbPrHf2F14 are Tb +3, Pr +3, Hf +4 and F -1. A structure search gave the polymorphs and their orderings their names. “The learned potential” is the interatomic potential of that search. Our DFT code, like VASP, is a plane-wave DFT code. These logs supplement a report on the compound, whose other calculations supply the inputs that aren't derived here.

S51, an ordered state, as relaxed in r²SCAN+rVV10 with no U, in fractional coordinates:
P1; a 4.677, b 10.125, c 10.352, α 76.8, β 77.1, γ 77.8
Tb 0.167 0.863 0.764
Tb 0.919 0.276 0.776
Pr 0.950 0.771 0.278
Pr 0.135 0.360 0.257
Hf 0.426 0.560 0.525
Hf 0.617 0.078 0.526
Hf 0.424 0.059 0.015
Hf 0.661 0.575 0.010
F 0.165 0.967 0.181
F 0.712 0.910 0.107
F 0.205 0.695 0.643
F 0.795 0.028 0.858
F 0.403 0.740 0.373
F 0.790 0.191 0.617
F 0.799 0.649 0.505
F 0.248 0.979 0.548
F 0.706 0.907 0.677
F 0.771 0.932 0.416
F 0.296 0.112 0.708
F 0.888 0.170 0.363
F 0.315 0.921 0.929
F 0.336 0.234 0.444
F 0.175 0.412 0.613
F 0.601 0.457 0.688
F 0.413 0.180 0.147
F 0.246 0.532 0.358
F 0.998 0.159 0.986
F 0.844 0.598 0.176
F 0.458 0.247 0.881
F 0.295 0.481 0.030
F 0.693 0.392 0.159
F 0.896 0.445 0.889
F 0.346 0.701 0.110
F 0.910 0.725 0.926
F 0.740 0.429 0.428
F 0.487 0.679 0.845
Tb has 8 or 9 F at 2.22–2.62 Å; Pr has 9 F at 2.32–2.64 Å; Hf has 7 F at 1.99–2.18 Å.
By those neighbours, the Tb polyhedra share corners and edges with one another and form chains; the Pr polyhedra share corners and edges with one another and form chains; no two Hf share an anion. All the bonds between cations and anions together form a three-dimensional network.

A calculation below may use another cell or other axes, or relax the structure again.

## Magnetism of TbPrHf2F14, polymorph S51

These runs look for the magnetic ground state. They fix a Hubbard U, try several fillings of the open shells, and go on to compare spin orders where there are any to compare.

Starting structure, polymorph S51, as r²SCAN+rVV10 relaxed it
atoms  volume (Å³ an atom)
36     12.735

Our DFT code, linear response in r²SCAN+U, polymorph S51, in a first state, with U in = Pr 4.0 eV, Tb 4.0 eV, cell repeated 2×1×1
Crystal: 72 atoms, lattice volume = 916.889 Å³
Pr (atom 28 and its equivalents): n₀ = 2.1484, χ₀ = -0.0354 eV⁻¹, χ = -0.0337 eV⁻¹, U = 1.429 eV
Pr (atom 29 and its equivalents): n₀ = 2.1438, χ₀ = -0.0352 eV⁻¹, χ = -0.0335 eV⁻¹, U = 1.417 eV
Tb (atom 30 and its equivalents): n₀ = 8.0096, χ₀ = -0.0138 eV⁻¹, χ = -0.0136 eV⁻¹, U = 1.155 eV
Tb (atom 31 and its equivalents): n₀ = 8.0231, χ₀ = -0.0166 eV⁻¹, χ = -0.0163 eV⁻¹, U = 1.129 eV

Our DFT code, linear response in r²SCAN+U, polymorph S51, in the lowest state of an earlier search, with U in = Pr 4.0 eV, Tb 4.0 eV, cell repeated 2×1×1
Crystal: 72 atoms, lattice volume = 916.889 Å³
The response gave no U.

Mean energy of the shell's filled levels (eV), polymorph S51, and the U at which r²SCAN+U meets HSE06: U in + (HSE06 − at U in) / (at U in + 1 − at U in)
element  measured from                      HSE06   at U in  at U in + 1  U (eV)
Pr       the mean of the filled F p levels  3.685   2.343    1.827        1.4
Tb       the mean of the filled F p levels  -0.073  -0.793   -1.344       2.69

Our DFT code, linear response in r²SCAN+U, polymorph S51, in the lowest state of the search below, with U in = Pr 1.4 eV, Tb 2.69 eV, cell repeated 2×1×1
Crystal: 72 atoms, lattice volume = 916.889 Å³
The response gave no U.

Mean energy of the shell's filled levels (eV), polymorph S51, and the U at which r²SCAN+U meets HSE06: U in + (HSE06 − at U in) / (at U in + 1 − at U in)
element  measured from                      HSE06   at U in  at U in + 1  U (eV)
Pr       the mean of the filled F p levels  3.681   3.687    3.17         1.41
Tb       the mean of the filled F p levels  -0.073  -0.07    -0.625       2.69

U by element, polymorph S51. The U used comes from the state before the last search, as the mean over that element's sites, and the last column is how far it moves when recalculated in that search's lowest state
element  U used (eV)  from              change (eV)
Pr       1.4          matched to HSE06  0.01
Tb       2.69         matched to HSE06  0.0

Occupation-matrix control in r²SCAN+U, polymorph S51, Pr with 2 electrons: 37 of 37 starts converged, and the lowest 11 end within 1 meV an ion of each other.

above lowest (eV an ion)  gap (eV)  moments (μB)
0.0000                    2.34      Pr +1.90,+1.91 Tb +5.90,+5.90

Occupation-matrix control in r²SCAN+U, polymorph S51, Tb with 8 electrons: 11 of 11 starts converged (its two orbital bases give 11 distinct high-spin fillings), and the lowest 10 are listed.

start                                                       above lowest (eV an ion)  gap (eV)  moments (μB)
↑ z3 xz2 yz2 z(x2-y2) xyz x(x2-3y2) y(3x2-y2), ↓ x(x2-3y2)  0.0000                    2.34      Pr +1.90,+1.91 Tb +5.90,+5.90
↑ x3 y3 z3 x(y2-z2) y(z2-x2) z(x2-y2) xyz, ↓ x3             0.0000                    2.34      Pr +1.90,+1.91 Tb +5.90,+5.90
↑ x3 y3 z3 x(y2-z2) y(z2-x2) z(x2-y2) xyz, ↓ z(x2-y2)       0.0000                    2.34      Pr +1.90,+1.91 Tb +5.90,+5.90
↑ x3 y3 z3 x(y2-z2) y(z2-x2) z(x2-y2) xyz, ↓ z3             0.0010                    2.34      Pr +1.90,+1.91 Tb +5.90,+5.90
↑ z3 xz2 yz2 z(x2-y2) xyz x(x2-3y2) y(3x2-y2), ↓ yz2        0.0010                    2.34      Pr +1.90,+1.91 Tb +5.90,+5.90
↑ x3 y3 z3 x(y2-z2) y(z2-x2) z(x2-y2) xyz, ↓ y(z2-x2)       0.0010                    2.34      Pr +1.90,+1.91 Tb +5.90,+5.90
↑ x3 y3 z3 x(y2-z2) y(z2-x2) z(x2-y2) xyz, ↓ xyz            0.0010                    2.34      Pr +1.90,+1.91 Tb +5.90,+5.90
↑ z3 xz2 yz2 z(x2-y2) xyz x(x2-3y2) y(3x2-y2), ↓ xz2        0.0312                    2.34      Pr +1.90,+1.91 Tb +5.90,+5.90
↑ x3 y3 z3 x(y2-z2) y(z2-x2) z(x2-y2) xyz, ↓ x(y2-z2)       0.0314                    2.34      Pr +1.90,+1.91 Tb +5.90,+5.90
↑ z3 xz2 yz2 z(x2-y2) xyz x(x2-3y2) y(3x2-y2), ↓ y(3x2-y2)  0.0321                    2.33      Pr +1.90,+1.91 Tb +5.90,+5.90

U-ramping in r²SCAN+U, polymorph S51
share of U  E (eV)         gap (eV)
0           -119486.52487  0.451
0.1         -119483.48165  0.819
0.2         -119483.45144  1.063
0.4         -119485.6708   1.466
0.6         -119485.53837  1.767
0.8         -119485.41177  2.026
1           -119485.83591  2.289

The routes to the ground state at that U, polymorph S51. Each is named for its start, which the run is free to leave. The fillings tried have the nominal charge's count of electrons, or one within an electron of it. Where none of them beat the state that the search began with, an element's lowest filling is that state's
route                          E (eV)         gap (eV)  moments (μB)
lowest of all                  -119485.86845  2.338     Pr +1.90,+1.91 Tb +5.90,+5.90
each element's lowest filling  -119485.86823  2.321     Pr +1.90,+1.91 Tb +5.90,+5.90
Our code's search              -119485.86643  2.339     Pr -1.90,-1.91 Tb +5.90,+5.90
U-ramping                      -119485.83591  2.289     Pr +1.90,-1.91 Tb +5.90,-5.90

Unlike fillings after relaxation of the cell and atoms in r²SCAN+U+D4, polymorph S51. The spin orders are calculated on filling 3
state      atoms  volume (Å³ an atom)  space group  E (eV)         gap (eV)  moments (μB)
filling 1  36     13.133               P1           -119487.63983  2.359     Pr +1.90,+1.91 Tb +5.90,+5.91
filling 2  36     13.154               P1           -119487.61386  2.355     Pr +1.90,+1.91 Tb +5.90,+5.91
filling 3  36     13.891               P1           -119487.70019  2.408     Pr +1.90,+1.91 Tb +5.90,+5.90

The same in HSE06+D4, polymorph S51
state      E (eV)         gap (eV)  moments (μB)
filling 3  -119350.49615  4.944     Pr +1.90,+1.91 Tb +5.90,+5.90
filling 1  -119350.14476  5.015     Pr +1.90,+1.91 Tb +5.90,+5.90
filling 2  -119350.14523  5.028     Pr +1.90,+1.91 Tb +5.90,+5.91

The primitive cell to which the supercells and wavevectors below refer, and its spins, polymorph S51
a =   5.1262  -0.0002   0.0025  (Å; length 5.126)
b =   2.4565   9.8552  -0.0047  (Å; length 10.157)
c =   2.4000   1.7030   9.8985  (Å; length 10.327)
element  fractional position   moment (μB)
Pr       0.9406 0.7871 0.2667  +1.90
Pr       0.1108 0.3457 0.2707  +1.91
Tb       0.1387 0.8374 0.7833  +5.90
Tb       0.9201 0.2963 0.7619  +5.90

Collinear spin orders in r²SCAN+U, polymorph S51, with the occupation matrices held (which in tests changed such energies by up to about a third): the lowest 14 of 33, each against parallel spins in its own supercell (rows of the matrix on the primitive cell)
supercell    spins     above parallel (meV a primitive cell)  gap (eV)
100/011/002  ududdudu  -0.018                                 2.40
100/020/001  ududdudu  -0.018                                 2.40
100/020/001  udduduud  -0.015                                 2.41
100/010/001  udud      -0.013                                 2.41
100/010/002  udddduuu  -0.013                                 2.40
100/010/001  uduu      -0.009                                 2.41
101/010/002  uuuudduu  -0.007                                 2.41
101/010/002  uuuddddu  -0.007                                 2.41
100/011/002  uduududd  -0.006                                 2.40
100/010/001  uddu      -0.006                                 2.41
100/011/002  udddduuu  -0.004                                 2.40
110/020/001  uudddduu  -0.003                                 2.41
101/010/002  udududdu  -0.002                                 2.41
101/010/002  uuudddud  -0.001                                 2.41

The order that is called the lowest from here on, polymorph S51
udud in 100/010/001
It lies 0.005 meV a primitive cell above ududdudu in 100/011/002, and is taken because a near-tie goes to the earlier supercell in a fixed list, and to parallel spins.

Heisenberg fit, E = −Σ J s·s′ over pairs of unit spins within 7.0 Å, polymorph S51: 33 orders, rms energy 0.016 meV, rms miss of an order that is left out 0.005 meV
pair   distance (Å)  pairs a cell  J (meV)         error (meV)
Pr–Pr  4.35–4.35     1             -0.010          0.001
Pr–Pr  5.13–5.13     2             0.002           0.000
Pr–Pr  5.95–5.95     1             0.001           0.001
Pr–Pr  6.21–6.22     1             not determined
Pr–Pr  6.57–6.57     1             not determined
Pr–Pr  6.88–6.88     1             not determined
Pr–Tb  4.80–4.88     2             0.001           0.000
Pr–Tb  5.71–5.80     2             -0.001          0.000
Pr–Tb  5.92–5.96     2             0.001           0.000
Pr–Tb  6.28–6.33     2             0.000           0.000
Pr–Tb  6.50–6.55     2             0.000           0.000
Tb–Tb  4.49–4.49     1             0.004           0.001
Tb–Tb  5.13–5.13     2             0.003           0.000
Tb–Tb  5.93–5.98     2             -0.001          0.000
Tb–Tb  6.78–6.85     2             not determined

Our DFT code, HSE06, polymorph S51, the lowest order, run in supercell 100/010/001
Crystal: 36 atoms, lattice volume = 500.067 Å³
Magnetization: 0.0000 μB (182.0000 up, 182.0000 down)
Absolute magnetization: 16.1230 μB (∫|ρ↑−ρ↓|, with the PAW one-centre terms)
E sigma→0 (E₀):  -119347.057715 eV

Our DFT code, HSE06, polymorph S51, a rival (uuuu in 100/010/001), run in supercell 100/010/001
Crystal: 36 atoms, lattice volume = 500.067 Å³
Magnetization: 16.0000 μB (190.0000 up, 174.0000 down)
Absolute magnetization: 16.1241 μB (∫|ρ↑−ρ↓|, with the PAW one-centre terms)
E sigma→0 (E₀):  -119347.057697 eV

That rival above the lowest order, polymorph S51. It is the closest among the orders that fit one supercell with the lowest, kept their moments before the hybrid and differ from it in the fitted pairs' alignments. The hybrid's difference is rounded to a hundredth of a meV
functional  meV a primitive cell
r²SCAN+U    0.013
HSE06       0.020
other orders that lie below that rival in r²SCAN+U and weren't run in HSE06: 13, the nearest within 0.000 meV of the lowest

No Monte Carlo for polymorph S51, as the fit doesn't determine the couplings: the orders' rms energy is under a tenth of a meV
range of the orders' energies, a spin, over k_B (K): 0.175

The lowest order after its own relaxation in r²SCAN+U+D4, polymorph S51.
An atom of Pr ended this relaxation with a far smaller moment than the search's lowest state has, so this is probably an excited state, and what is calculated from it is unreliable
state         atoms  volume (Å³ an atom)  space group  E (eV)         gap (eV)  moments (μB)
lowest order  36     13.891               P1           -119487.12368  2.124     Pr +1.90,+0.00 Tb +5.90,-5.90
runs in which some moments turned over or changed size, to under a third, and which so ended in another state than they started in: this one



Our DFT code, the run with spin–orbit coupling, polymorph S51. Fully relativistic potentials give this energy a zero of its own.
r²SCAN+U gives a shell that isn't half full too little orbital moment, in an f shell by several times, so its orbital and total moments here are unreliable
Magnetization: |M| = 3.9736 μB,  M = (+3.9736, -0.0001, +0.0003) μB
E sigma→0 (E₀):  -119312.969275 eV
--- Hubbard shell moments (per corrected site; Tr N in electrons; μ in μ_B) ---
  shell 0 (Pr): Tr N=2.1868  μ_S=(+1.9480, -0.0006, +0.0012)  μ_L=(-0.4131, +0.0133, -0.0147)  μ=(+1.5349, +0.0128, -0.0134)
  shell 1 (Pr): Tr N=2.1887  μ_S=(+1.9541, -0.0000, -0.0010)  μ_L=(-0.4123, +0.0086, +0.0210)  μ=(+1.5418, +0.0086, +0.0201)
  shell 2 (Tb): Tr N=8.0198  μ_S=(+5.8623, +0.0003, +0.0000)  μ_L=(+0.3932, +0.0043, -0.0002)  μ=(+6.2555, +0.0046, -0.0001)
  shell 3 (Tb): Tr N=8.0191  μ_S=(-5.8631, +0.0001, -0.0001)  μ_L=(-0.4012, +0.0013, -0.0004)  μ=(-6.2643, +0.0014, -0.0005)

Our DFT code, high-frequency dielectric response in HSE06, polymorph S51
The run gave no tensor, so it sets no share of exact exchange, and the final method is HSE06+D4.

On the structure relaxed in HSE06+D4, polymorph S51 (36 atoms, P1, 14.397 Å³ an atom). The gaps are between the points of a coarse k-mesh, and so are upper limits
method and order          E (eV)         gap (eV)  net moment (μB)  moments (μB)
HSE06+D4, lowest order    -119350.54995  5.062     4.0              Pr +1.90,+1.90 Tb +5.90,-5.90
HSE06+D4, parallel spins  -119350.53846  5.062     12.0             Pr +1.90,-1.90 Tb +5.90,+5.90
runs in which some moments turned over or changed size, to under a third, and which so ended in another state than they started in: the second row

The lowest order's own cell after that relaxation, and its moments over 0.3 μB, polymorph S51. Some moments had turned over or changed size by the relaxation before it, so this isn't the order that the runs started in
a =   5.2407   0.0107   0.0112  (Å; length 5.241)
b =   2.5324   9.9340  -0.0082  (Å; length 10.252)
c =   2.4739   1.7132   9.9634  (Å; length 10.408)
element  fractional position   moment (μB)
Pr       0.9313 0.7946 0.2639  +1.90
Pr       0.1148 0.3404 0.2756  +1.90
Tb       0.1403 0.8347 0.7839  +5.90
Tb       0.9160 0.3013 0.7601  -5.90

### Limits

An order is the lowest only among the collinear ones that were tried, and on the one state of the open shells that they started from. Any temperature is for classical spins with fitted couplings. For an open f shell that isn't half filled, those leave out the shell's large anisotropy, and the temperature is no prediction.

## Charges and bonding of TbPrHf2F14 in polymorph S51

It is one ordered structure, in space group P1.

Bader's analysis divides space at the surfaces across which the electron density has no gradient, so that each nucleus has a basin. The basins were found in the density of all electrons, rebuilt from the projector-augmented waves, with the weights of Yu and Trinkle in critic2. The smooth valence density was then added up in them, since a grid can't resolve the cusps at the nuclei.

The cell has 36 atoms, and these vectors in Å, which fix the axes x, y and z and all fractional coordinates: a₁ = (4.6767, -0.0268, 0.0372); a₂ = (2.1899, 9.8848, 0.1220); a₃ = (2.2476, 1.8084, 9.9415). The 4f electrons of Pr and Tb are kept in the core, so their levels, moments and transitions are left out. The density is that of r²SCAN+rVV10 in VASP at 600 eV, on a 5×3×3 mesh of k-points, and is tabulated on a grid of 72×150×150 points.

```
       N       E                     dE             d eps       ncg     rms          rms(c)
DAV:   1    -0.543473640424E+03   -0.54347E+03   -0.12671E+01 10804   0.147E+01    0.839E+01
DAV:   2    -0.543053668655E+03    0.41997E+00   -0.17810E+00 11924   0.786E+00    0.533E+01
DAV:   3    -0.543060416379E+03   -0.67477E-02   -0.53393E-01 12036   0.294E+00    0.207E+00
DAV:   4    -0.543034234277E+03    0.26182E-01   -0.16333E-01 12060   0.240E+00    0.161E+00
DAV:   5    -0.543033866941E+03    0.36734E-03   -0.13801E-02 12044   0.641E-01    0.161E+00
DAV:   6    -0.543033840398E+03    0.26544E-04   -0.96072E-04 13628   0.193E-01    0.201E-01
DAV:   7    -0.543033822202E+03    0.18196E-04   -0.92338E-05 10932   0.650E-02    0.429E-02
DAV:   8    -0.543033820170E+03    0.20323E-05   -0.22602E-05  7324   0.345E-02
   1 F= -.54303382E+03 E0= -.54303382E+03  d E =-.303862E-42
```

This is critic2's table, with the atoms in order of atomic number. Volumes are in bohr³, each of 0.14818 Å³. The last column has the valence electrons in each basin, and the columns cp, ncp and mult, which label the sites, aren't used. Nor are Pop and Lap, the sums of the whole density and its Laplacian, which the cusps spoil.

```
* Integrated atomic properties
# Integrable properties 1 to 4
# Id   cp   ncp   Name  Z   mult     Volume            Pop             Lap          electrons
  1    1    1      F    9   --   9.13914443E+01  9.95543539E+00  2.84507142E-02  7.73859343E+00
  2    2    2      F    9   --   8.93162639E+01  9.74434044E+00 -5.04238587E-02  7.74526825E+00
  3    3    3      F    9   --   9.91435476E+01  9.70109457E+00 -7.59785969E-02  7.73545546E+00
  4    4    4      F    9   --   7.52049002E+01  9.76771759E+00 -3.32719693E-01  7.76316123E+00
  5    5    5      F    9   --   8.95057542E+01  1.00855198E+01  2.26286341E-01  7.77344005E+00
  6    6    6      F    9   --   8.20460017E+01  9.70595352E+00  6.31923935E-01  7.73756424E+00
  7    7    7      F    9   --   8.90395586E+01  9.72385355E+00  7.68601134E-01  7.76065945E+00
  8    8    8      F    9   --   9.14139194E+01  9.81162089E+00 -4.71171784E-01  7.75739933E+00
  9    9    9      F    9   --   8.57705295E+01  9.76397039E+00  3.08199937E-01  7.76064000E+00
  10   10   10     F    9   --   9.76988610E+01  9.70668614E+00 -1.98137644E-01  7.73495912E+00
  11   11   11     F    9   --   7.60739118E+01  9.84705937E+00  4.77014617E-01  7.77075654E+00
  12   12   12     F    9   --   9.35593776E+01  9.69965107E+00 -4.41120633E-01  7.74239351E+00
  13   13   13     F    9   --   7.93686229E+01  9.71426890E+00  6.64615381E-01  7.73385994E+00
  14   14   14     F    9   --   8.64798613E+01  9.74915681E+00 -4.00474533E-01  7.73391505E+00
  15   15   15     F    9   --   8.62952728E+01  9.74955415E+00  2.15854827E-01  7.73257731E+00
  16   16   16     F    9   --   8.79995307E+01  9.69712821E+00 -1.03984862E-02  7.72627348E+00
  17   17   17     F    9   --   1.02871875E+02  9.87724275E+00  5.55150036E-01  7.74992226E+00
  18   18   18     F    9   --   7.85203844E+01  9.75260293E+00 -6.62594325E-01  7.78347281E+00
  19   19   19     F    9   --   8.85688672E+01  9.89371695E+00  1.44868114E-01  7.75503708E+00
  20   20   20     F    9   --   7.80937625E+01  9.76468811E+00  2.89564865E-01  7.78255111E+00
  21   21   21     F    9   --   8.55589950E+01  9.98146317E+00  4.86921774E-01  7.74872981E+00
  22   22   22     F    9   --   8.84764292E+01  9.72721370E+00 -7.37064083E-01  7.76079147E+00
  23   23   23     F    9   --   8.83133691E+01  9.81157763E+00 -3.04973735E-01  7.77339049E+00
  24   24   24     F    9   --   9.70711931E+01  9.69574678E+00  9.71931004E-02  7.73314452E+00
  25   25   25     F    9   --   8.14035662E+01  9.74222081E+00 -2.69287862E-01  7.74118353E+00
  26   26   26     F    9   --   8.67147008E+01  9.73023043E+00 -3.73106596E-01  7.73218945E+00
  27   27   27     F    9   --   8.30119604E+01  9.70936043E+00 -8.61330135E-01  7.74535762E+00
  28   28   28     F    9   --   8.91571847E+01  9.76891239E+00  1.24152636E-01  7.72682006E+00
  29   29   29     Pr   59  --   1.05820338E+02  5.37620329E+01  2.19249369E-01  8.57086290E+00
  30   30   30     Pr   59  --   1.07497408E+02  5.44903851E+01  2.04173031E-01  8.56753207E+00
  31   31   31     Tb   65  --   8.81623576E+01  5.97089671E+01 -7.62881663E-01  6.65828769E+00
  32   32   32     Tb   65  --   8.72694464E+01  5.91020603E+01  7.84344045E-02  6.66895699E+00
  33   33   33     Hf   72  --   6.43812284E+01  6.67185226E+01  2.48012131E-02  9.13758436E+00
  34   34   34     Hf   72  --   6.46947691E+01  6.71344641E+01  1.10566997E+00  9.14428167E+00
  35   35   35     Hf   72  --   6.36299631E+01  6.74140627E+01 -4.56183918E-01  9.13636256E+00
  36   36   36     Hf   72  --   6.42075139E+01  6.37663713E+01 -2.43277855E-01  9.13662453E+00
------------------------------------------------------------------------------------------------
  Sum                            3.09373267E+03  7.65974853E+02  8.02052869E-13  2.83999999E+02
```

critic2 took 4.8 s, reading the grids included, with 16 threads (Intel(R) Xeon(R) Processor @ 2.80GHz).

The basins hold 284.000 of the cell's 284 valence electrons, and fill 458.44 of its 458.44 Å³. An atom's charge is the valence count that the calculation gives it, less the electrons N in its basin. Its radius is that of a sphere of the basin's volume.

| Site | Atoms | Fractional position | Valence | N | Charge (e) | Volume (Å³) | Radius (Å) |
| --- | --- | --- | --- | --- | --- | --- | --- |
| Tb1 | 1 | 0.167 0.863 0.764 | 9 | 6.658 | +2.342 | 13.06 | 1.46 |
| Tb2 | 1 | 0.919 0.276 0.776 | 9 | 6.669 | +2.331 | 12.93 | 1.46 |
| Pr1 | 1 | 0.950 0.771 0.278 | 11 | 8.571 | +2.429 | 15.68 | 1.55 |
| Pr2 | 1 | 0.135 0.360 0.257 | 11 | 8.568 | +2.432 | 15.93 | 1.56 |
| Hf1 | 1 | 0.426 0.560 0.525 | 12 | 9.138 | +2.862 | 9.54 | 1.32 |
| Hf2 | 1 | 0.618 0.078 0.526 | 12 | 9.144 | +2.856 | 9.59 | 1.32 |
| Hf3 | 1 | 0.424 0.059 0.015 | 12 | 9.136 | +2.864 | 9.43 | 1.31 |
| Hf4 | 1 | 0.661 0.575 0.010 | 12 | 9.137 | +2.863 | 9.51 | 1.31 |
| F1 | 1 | 0.165 0.967 0.181 | 7 | 7.739 | -0.739 | 13.54 | 1.48 |
| F2 | 1 | 0.712 0.910 0.107 | 7 | 7.745 | -0.745 | 13.24 | 1.47 |
| F3 | 1 | 0.205 0.695 0.643 | 7 | 7.736 | -0.736 | 14.69 | 1.52 |
| F4 | 1 | 0.795 0.028 0.858 | 7 | 7.763 | -0.763 | 11.14 | 1.39 |
| F5 | 1 | 0.403 0.741 0.373 | 7 | 7.773 | -0.773 | 13.26 | 1.47 |
| F6 | 1 | 0.790 0.191 0.617 | 7 | 7.738 | -0.738 | 12.16 | 1.43 |
| F7 | 1 | 0.799 0.649 0.505 | 7 | 7.761 | -0.761 | 13.19 | 1.47 |
| F8 | 1 | 0.248 0.979 0.548 | 7 | 7.757 | -0.757 | 13.55 | 1.48 |
| F9 | 1 | 0.706 0.907 0.677 | 7 | 7.761 | -0.761 | 12.71 | 1.45 |
| F10 | 1 | 0.771 0.932 0.416 | 7 | 7.735 | -0.735 | 14.48 | 1.51 |
| F11 | 1 | 0.296 0.112 0.708 | 7 | 7.771 | -0.771 | 11.27 | 1.39 |
| F12 | 1 | 0.888 0.170 0.363 | 7 | 7.742 | -0.742 | 13.86 | 1.49 |
| F13 | 1 | 0.315 0.921 0.929 | 7 | 7.734 | -0.734 | 11.76 | 1.41 |
| F14 | 1 | 0.336 0.234 0.444 | 7 | 7.734 | -0.734 | 12.82 | 1.45 |
| F15 | 1 | 0.175 0.412 0.613 | 7 | 7.733 | -0.733 | 12.79 | 1.45 |
| F16 | 1 | 0.601 0.457 0.688 | 7 | 7.726 | -0.726 | 13.04 | 1.46 |
| F17 | 1 | 0.413 0.180 0.147 | 7 | 7.750 | -0.750 | 15.24 | 1.54 |
| F18 | 1 | 0.246 0.532 0.358 | 7 | 7.784 | -0.784 | 11.64 | 1.41 |
| F19 | 1 | 0.998 0.159 0.986 | 7 | 7.755 | -0.755 | 13.12 | 1.46 |
| F20 | 1 | 0.844 0.598 0.176 | 7 | 7.783 | -0.783 | 11.57 | 1.40 |
| F21 | 1 | 0.458 0.247 0.881 | 7 | 7.749 | -0.749 | 12.68 | 1.45 |
| F22 | 1 | 0.295 0.481 0.030 | 7 | 7.761 | -0.761 | 13.11 | 1.46 |
| F23 | 1 | 0.693 0.392 0.159 | 7 | 7.773 | -0.773 | 13.09 | 1.46 |
| F24 | 1 | 0.896 0.445 0.889 | 7 | 7.733 | -0.733 | 14.38 | 1.51 |
| F25 | 1 | 0.346 0.701 0.110 | 7 | 7.741 | -0.741 | 12.06 | 1.42 |
| F26 | 1 | 0.910 0.725 0.926 | 7 | 7.732 | -0.732 | 12.85 | 1.45 |
| F27 | 1 | 0.740 0.429 0.428 | 7 | 7.745 | -0.745 | 12.30 | 1.43 |
| F28 | 1 | 0.487 0.679 0.845 | 7 | 7.727 | -0.727 | 13.21 | 1.47 |

For an error bar the charges were found again in r²SCAN with lighter settings: 500 eV, a 2×1×1 mesh, a grid of 60×120×128 points and no rVV10.

```
* Integrated atomic properties
# Integrable properties 1 to 4
# Id   cp   ncp   Name  Z   mult     Volume            Pop             Lap          electrons
  1    1    1      F    9   --   9.14045116E+01  1.01411609E+01  2.08924688E+00  7.73934345E+00
  2    2    2      F    9   --   8.91920746E+01  9.71324152E+00  5.44367652E-02  7.74565163E+00
  3    3    3      F    9   --   9.91157304E+01  9.63461763E+00 -7.43308909E-01  7.73564454E+00
  4    4    4      F    9   --   7.51359185E+01  9.73555674E+00 -7.35502934E-01  7.76350053E+00
  5    5    5      F    9   --   8.94312649E+01  9.87194366E+00 -2.53927379E-01  7.77396471E+00
  6    6    6      F    9   --   8.20110389E+01  9.82303588E+00 -8.36788201E-01  7.73800606E+00
  7    7    7      F    9   --   8.89902114E+01  9.79811861E+00 -9.28144655E-01  7.76138380E+00
  8    8    8      F    9   --   9.13137109E+01  9.72590813E+00  6.11340779E-01  7.75837885E+00
  9    9    9      F    9   --   8.56801451E+01  9.75397269E+00  6.79196532E-01  7.76085876E+00
  10   10   10     F    9   --   9.76418626E+01  9.81121121E+00 -3.38906419E-01  7.73548268E+00
  11   11   11     F    9   --   7.60046928E+01  9.66192920E+00  8.51400558E-01  7.77107157E+00
  12   12   12     F    9   --   9.35853918E+01  9.63215097E+00 -1.21376699E+00  7.74320819E+00
  13   13   13     F    9   --   7.93504569E+01  9.72249214E+00  1.03061211E+00  7.73453716E+00
  14   14   14     F    9   --   8.64697189E+01  1.00155218E+01  2.00156495E+00  7.73450433E+00
  15   15   15     F    9   --   8.61891147E+01  9.60632864E+00  3.61853897E-02  7.73278492E+00
  16   16   16     F    9   --   8.80181359E+01  1.00263270E+01  8.30429987E-01  7.72724761E+00
  17   17   17     F    9   --   1.02838703E+02  9.69017810E+00  1.70223058E+00  7.75030745E+00
  18   18   18     F    9   --   7.84590530E+01  9.80046151E+00  1.38775701E+00  7.78432719E+00
  19   19   19     F    9   --   8.86780433E+01  1.00052626E+01  7.95839966E-01  7.75629332E+00
  20   20   20     F    9   --   7.80930468E+01  9.69795500E+00 -9.55262935E-01  7.78370987E+00
  21   21   21     F    9   --   8.54204363E+01  9.65509944E+00 -2.71981248E-01  7.74923523E+00
  22   22   22     F    9   --   8.84538580E+01  9.74216050E+00  7.19616685E-01  7.76157098E+00
  23   23   23     F    9   --   8.82600300E+01  9.76442613E+00  2.50249167E-01  7.77410345E+00
  24   24   24     F    9   --   9.70544751E+01  9.70916794E+00 -3.77054264E-01  7.73330639E+00
  25   25   25     F    9   --   8.14133355E+01  1.00085177E+01 -1.91980941E+00  7.74192845E+00
  26   26   26     F    9   --   8.65785888E+01  9.68428644E+00 -1.55649638E-01  7.73223968E+00
  27   27   27     F    9   --   8.29682892E+01  9.65456731E+00 -1.44857654E+00  7.74576752E+00
  28   28   28     F    9   --   8.92349244E+01  9.67708440E+00 -6.48481650E-01  7.72780407E+00
  29   29   29     Pr   59  --   1.06036040E+02  5.25905750E+01 -8.46214728E-02  8.56850374E+00
  30   30   30     Pr   59  --   1.07668089E+02  6.53647286E+01  2.27338100E-02  8.56517995E+00
  31   31   31     Tb   65  --   8.83441396E+01  5.97041077E+01 -5.84827347E-01  6.65711483E+00
  32   32   32     Tb   65  --   8.74088602E+01  6.12727034E+01  2.10598481E+00  6.66706259E+00
  33   33   33     Hf   72  --   6.44779739E+01  6.78915115E+01  8.43619485E-01  9.13521171E+00
  34   34   34     Hf   72  --   6.47563333E+01  6.33757533E+01 -1.56052259E-01  9.14214829E+00
  35   35   35     Hf   72  --   6.37219173E+01  6.81505101E+01 -3.35987926E+00  9.13406425E+00
  36   36   36     Hf   72  --   6.43325530E+01  6.91775059E+01 -9.99903944E-01  9.13455204E+00
------------------------------------------------------------------------------------------------
  Sum                            3.09373267E+03  7.81290079E+02  5.61217739E-13  2.84000000E+02
```

critic2 took 2.2 s, reading the grids included, with 16 threads (Intel(R) Xeon(R) Processor).

Then they were found with those settings in the hybrid HSE06.

```
       N       E                     dE             d eps       ncg     rms          rms(c)
DAV:   1    -0.315803534594E+03   -0.31580E+03   -0.68590E+00   720   0.998E+00    0.195E+02
DAV:   2    -0.315857005126E+03   -0.53471E-01   -0.38814E-01  1260   0.249E+00    0.179E+02
DAV:   3    -0.315840820943E+03    0.16184E-01   -0.20001E-02  1140   0.526E-01    0.142E+02
DAV:   4    -0.315833556131E+03    0.72648E-02   -0.85508E-03  1020   0.332E-01    0.110E+02
DAV:   5    -0.315830873652E+03    0.26825E-02   -0.38016E-03  1020   0.227E-01    0.849E+01
DAV:   6    -0.315829901804E+03    0.97185E-03   -0.14891E-03   840   0.159E-01    0.644E+01
DAV:   7    -0.315829612480E+03    0.28932E-03   -0.12771E-03   720   0.130E-01    0.506E+01
DAV:   8    -0.315829555215E+03    0.57265E-04   -0.46717E-04   600   0.102E-01    0.387E+01
DAV:   9    -0.315829566167E+03   -0.10953E-04   -0.32133E-04   540   0.904E-02    0.294E+01
DAV:  10    -0.315829602666E+03   -0.36499E-04   -0.25436E-04   540   0.798E-02    0.224E+01
DAV:  11    -0.315829639962E+03   -0.37296E-04   -0.18939E-04   540   0.729E-02    0.172E+01
DAV:  12    -0.315829672393E+03   -0.32431E-04   -0.14248E-04   540   0.628E-02    0.133E+01
DAV:  13    -0.315829697936E+03   -0.25543E-04   -0.10175E-04   540   0.510E-02    0.103E+01
DAV:  14    -0.315829716710E+03   -0.18774E-04   -0.71861E-05   540   0.446E-02
   1 F= -.31582972E+03 E0= -.31582972E+03  d E =-.469239E-17
```

```
* Integrated atomic properties
# Integrable properties 1 to 4
# Id   cp   ncp   Name  Z   mult     Volume            Pop             Lap          electrons
  1    1    1      F    9   --   9.15398711E+01  1.01470394E+01  2.07941540E+00  7.74514429E+00
  2    2    2      F    9   --   8.93416826E+01  9.71929339E+00  8.74547119E-02  7.75149199E+00
  3    3    3      F    9   --   9.92373145E+01  9.64199824E+00 -7.75320205E-01  7.74296758E+00
  4    4    4      F    9   --   7.51639423E+01  9.74186200E+00 -7.50816345E-01  7.76976373E+00
  5    5    5      F    9   --   8.96276267E+01  9.87669115E+00 -2.15548527E-01  7.77845827E+00
  6    6    6      F    9   --   8.21046176E+01  9.83003797E+00 -8.07646101E-01  7.74498216E+00
  7    7    7      F    9   --   8.91659512E+01  9.80466490E+00 -6.10627648E-01  7.76775801E+00
  8    8    8      F    9   --   9.14596113E+01  9.73307227E+00  7.22266180E-01  7.76551678E+00
  9    9    9      F    9   --   8.57334813E+01  9.75999881E+00  6.38182772E-01  7.76685457E+00
  10   10   10     F    9   --   9.78195943E+01  9.81756672E+00 -2.79170735E-01  7.74165880E+00
  11   11   11     F    9   --   7.60550005E+01  9.66785274E+00  8.77177697E-01  7.77696742E+00
  12   12   12     F    9   --   9.37141076E+01  9.63853717E+00 -1.21454208E+00  7.74936661E+00
  13   13   13     F    9   --   7.94204574E+01  9.72925919E+00  1.00212596E+00  7.74125230E+00
  14   14   14     F    9   --   8.66035825E+01  1.00216527E+01  1.91705201E+00  7.74052634E+00
  15   15   15     F    9   --   8.62483706E+01  9.61323630E+00  1.15299416E-01  7.73958497E+00
  16   16   16     F    9   --   8.80531031E+01  1.00333513E+01  8.34592830E-01  7.73439404E+00
  17   17   17     F    9   --   1.03101721E+02  9.69624174E+00  1.52708078E+00  7.75618681E+00
  18   18   18     F    9   --   7.86218944E+01  9.80525193E+00  1.54814361E+00  7.78881090E+00
  19   19   19     F    9   --   8.88012677E+01  1.00121469E+01  7.24242197E-01  7.76325387E+00
  20   20   20     F    9   --   7.82517104E+01  9.70254326E+00 -9.70855109E-01  7.78797270E+00
  21   21   21     F    9   --   8.55035987E+01  9.66179096E+00 -2.87497542E-01  7.75586763E+00
  22   22   22     F    9   --   8.86238168E+01  9.74870233E+00  6.80073880E-01  7.76792156E+00
  23   23   23     F    9   --   8.84625450E+01  9.76932846E+00  3.25745252E-01  7.77871349E+00
  24   24   24     F    9   --   9.71770196E+01  9.71632139E+00 -3.40671471E-01  7.74043391E+00
  25   25   25     F    9   --   8.15713041E+01  1.00146890E+01 -1.84400911E+00  7.74798632E+00
  26   26   26     F    9   --   8.66547907E+01  9.69133936E+00 -2.98443167E-01  7.73919924E+00
  27   27   27     F    9   --   8.31370215E+01  9.66092368E+00 -1.50882876E+00  7.75186765E+00
  28   28   28     F    9   --   8.92877297E+01  9.68437178E+00 -7.03041018E-01  7.73508338E+00
  29   29   29     Pr   59  --   1.05100333E+02  5.25838418E+01 -1.50665863E-01  8.56203686E+00
  30   30   30     Pr   59  --   1.06718334E+02  6.53582034E+01 -2.57447049E-01  8.55826569E+00
  31   31   31     Tb   65  --   8.81216717E+01  5.96877493E+01 -5.23286928E-01  6.64141406E+00
  32   32   32     Tb   65  --   8.71952759E+01  6.12568882E+01  2.02304498E+00  6.65189584E+00
  33   33   33     Hf   72  --   6.41861933E+01  6.78582921E+01  6.19532461E-01  9.10241151E+00
  34   34   34     Hf   72  --   6.44384366E+01  6.33431368E+01 -1.69658714E-01  9.10986430E+00
  35   35   35     Hf   72  --   6.34473024E+01  6.81182760E+01 -3.21743823E+00  9.10220845E+00
  36   36   36     Hf   72  --   6.40423874E+01  6.91443287E+01 -7.95915537E-01  9.10191778E+00
------------------------------------------------------------------------------------------------
  Sum                            3.09373267E+03  7.81290481E+02 -5.57998092E-13  2.84000000E+02
```

The error bar is the root of the sum of the squares of the two changes in each element's mean. It covers the settings and the choice between these two functionals, and not the choice of how to divide space.

| Element | First run (e) | Lighter settings (e) | HSE06 (e) | ± |
| --- | --- | --- | --- | --- |
| Tb | +2.336 | +2.338 | +2.353 | 0.016 |
| Pr | +2.431 | +2.433 | +2.440 | 0.007 |
| Hf | +2.861 | +2.864 | +2.896 | 0.032 |
| F | -0.749 | -0.750 | -0.756 | 0.006 |

Hirshfeld's rule divides space otherwise. It shares the density at each point among the atoms in proportion to their free, neutral densities, and usually gives smaller charges. Here it was applied to the smooth valence density of the first run.

```
* Integrated atomic properties
# Integrable properties 1 to 4
# Id   cp   ncp   Name  Z   mult     Volume            Pop             Lap          electrons
  1    1    1      F    9   --   6.14292986E+01  9.44723803E+00 -2.19854246E+00  7.22555630E+00
  2    2    2      F    9   --   5.90107083E+01  9.21313937E+00 -2.27718010E+00  7.20912723E+00
  3    3    3      F    9   --   6.37273232E+01  9.17258611E+00 -2.20450556E+00  7.20026675E+00
  4    4    4      F    9   --   5.33076186E+01  9.21919198E+00 -2.33874327E+00  7.20952819E+00
  5    5    5      F    9   --   5.90494186E+01  9.52891169E+00 -2.39666016E+00  7.21423054E+00
  6    6    6      F    9   --   5.61515545E+01  9.16561462E+00 -2.27465205E+00  7.19009655E+00
  7    7    7      F    9   --   5.96984222E+01  9.18347696E+00 -2.27381065E+00  7.21708835E+00
  8    8    8      F    9   --   6.01782467E+01  9.26834666E+00 -2.26959996E+00  7.20905230E+00
  9    9    9      F    9   --   5.80454851E+01  9.20732393E+00 -2.33379209E+00  7.19954839E+00
  10   10   10     F    9   --   6.21562059E+01  9.18806843E+00 -2.22068667E+00  7.21069923E+00
  11   11   11     F    9   --   5.31669861E+01  9.29046871E+00 -2.38380716E+00  7.20850403E+00
  12   12   12     F    9   --   6.21930211E+01  9.18603882E+00 -2.18531154E+00  7.22443388E+00
  13   13   13     F    9   --   5.51498110E+01  9.17800690E+00 -2.27235708E+00  7.18956992E+00
  14   14   14     F    9   --   5.78170557E+01  9.21619446E+00 -2.28689815E+00  7.19556903E+00
  15   15   15     F    9   --   5.78058772E+01  9.21764521E+00 -2.25373322E+00  7.19290485E+00
  16   16   16     F    9   --   6.02125329E+01  9.18734161E+00 -2.15700319E+00  7.20921820E+00
  17   17   17     F    9   --   6.45822255E+01  9.34810924E+00 -2.23981174E+00  7.21633871E+00
  18   18   18     F    9   --   5.45052064E+01  9.19826343E+00 -2.38471937E+00  7.22673954E+00
  19   19   19     F    9   --   5.89868937E+01  9.34914032E+00 -2.28767055E+00  7.20519726E+00
  20   20   20     F    9   --   5.41627482E+01  9.20887410E+00 -2.39810197E+00  7.22407672E+00
  21   21   21     F    9   --   5.81626236E+01  9.43779956E+00 -2.30501821E+00  7.19892620E+00
  22   22   22     F    9   --   5.95153515E+01  9.18695962E+00 -2.27308235E+00  7.21734690E+00
  23   23   23     F    9   --   5.86476836E+01  9.25862136E+00 -2.35967967E+00  7.21786516E+00
  24   24   24     F    9   --   6.28245096E+01  9.16465609E+00 -2.21863874E+00  7.19480270E+00
  25   25   25     F    9   --   5.60316978E+01  9.20500583E+00 -2.31325446E+00  7.19881803E+00
  26   26   26     F    9   --   5.81158912E+01  9.19677374E+00 -2.26022813E+00  7.19109598E+00
  27   27   27     F    9   --   5.68850961E+01  9.17204070E+00 -2.30086099E+00  7.20326018E+00
  28   28   28     F    9   --   6.07139407E+01  9.25835620E+00 -2.16363977E+00  7.20925287E+00
  29   29   29     Pr   59  --   2.13610216E+02  5.54368564E+01  7.77362858E+00  1.02484377E+01
  30   30   30     Pr   59  --   2.13575327E+02  5.61570160E+01  7.68776700E+00  1.02359568E+01
  31   31   31     Tb   65  --   1.82401674E+02  6.13248473E+01  7.16174697E+00  8.30367532E+00
  32   32   32     Tb   65  --   1.81170115E+02  6.07236710E+01  7.19448864E+00  8.32179313E+00
  33   33   33     Hf   72  --   1.65714005E+02  6.88269382E+01  8.46675143E+00  1.12677573E+01
  34   34   34     Hf   72  --   1.66963463E+02  6.92401043E+01  8.48215978E+00  1.12684409E+01
  35   35   35     Hf   72  --   1.63531569E+02  6.95360936E+01  8.59122560E+00  1.12775276E+01
  36   36   36     Hf   72  --   1.64532866E+02  6.58751323E+01  8.47422124E+00  1.12672967E+01
------------------------------------------------------------------------------------------------
  Sum                            3.09373267E+03  7.65974853E+02 -1.58848934E-10  2.83999999E+02
```

critic2 took 14.0 s, reading the grids included, with 16 threads (Intel(R) Xeon(R) Processor @ 2.80GHz).

| Element | Valence | Mean N | Hirshfeld charge (e) | Bader charge (e) |
| --- | --- | --- | --- | --- |
| Tb | 9 | 8.313 | +0.687 | +2.336 |
| Pr | 11 | 10.242 | +0.758 | +2.431 |
| Hf | 12 | 11.270 | +0.730 | +2.861 |
| F | 7 | 7.207 | -0.207 | -0.749 |

The nominal charges are oxidation states that were assumed with the composition, and not calculated, so they need not be this structure's. Against them the mean Bader charges are Tb +2.34 for +3 (78%), Pr +2.43 for +3 (81%), Hf +2.86 for +4 (72%) and F -0.75 for -1 (75%).

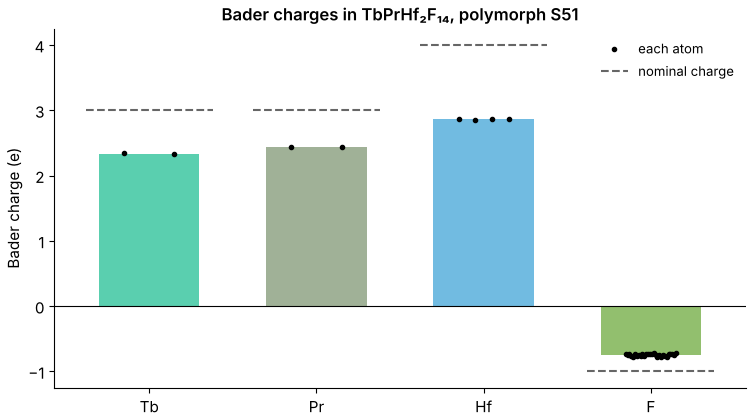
The Bader charge of each atom (dots) and each element's mean (bars), with the assumed nominal charges (dashed).

Neighbours are pairs with no third atom in the sphere that they span, and within 1.2 times either atom's nearest distance, with each distance scaled by the two covalent radii. A contact with under a fifth of the density of the densest one between the same elements is left out, as is one whose line dips twice. Along each pair's straight line the density of all electrons was interpolated, and its least value found. That lies close to the bond critical point of an unbent bond. It is low where closed shells touch, and higher where electrons are shared. Its place divides the distance into two radii.

| Pair | Distance (Å) | In the cell | Least density (e/Å³) | First radius (Å) | Second radius (Å) |
| --- | --- | --- | --- | --- | --- |
| Hf2–F14 | 1.987 | 1 | 0.765 | 1.05 | 0.93 |
| Hf2–F10 | 1.990 | 1 | 0.758 | 1.05 | 0.94 |
| Hf4–F25 | 1.996 | 1 | 0.748 | 1.06 | 0.94 |
| Hf1–F27 | 2.007 | 1 | 0.727 | 1.06 | 0.94 |
| Hf2–F6 | 2.011 | 1 | 0.716 | 1.07 | 0.95 |
| Hf4–F24 | 2.011 | 1 | 0.719 | 1.07 | 0.95 |
| Hf3–F13 | 2.013 | 1 | 0.712 | 1.07 | 0.95 |
| Hf3–F2 | 2.014 | 1 | 0.712 | 1.07 | 0.95 |
| Hf1–F3 | 2.017 | 1 | 0.708 | 1.07 | 0.95 |
| Hf1–F15 | 2.020 | 1 | 0.699 | 1.07 | 0.95 |
| Hf1–F16 | 2.021 | 1 | 0.707 | 1.07 | 0.95 |
| Hf3–F17 | 2.022 | 1 | 0.700 | 1.07 | 0.95 |
| Hf4–F26 | 2.023 | 1 | 0.693 | 1.07 | 0.95 |
| Hf3–F1 | 2.025 | 1 | 0.701 | 1.07 | 0.95 |
| Hf4–F28 | 2.030 | 1 | 0.690 | 1.08 | 0.95 |
| Hf2–F12 | 2.032 | 1 | 0.687 | 1.08 | 0.96 |
| Hf4–F22 | 2.075 | 1 | 0.617 | 1.10 | 0.98 |
| Hf1–F7 | 2.078 | 1 | 0.613 | 1.10 | 0.98 |
| Hf3–F19 | 2.087 | 1 | 0.596 | 1.11 | 0.98 |
| Hf2–F9 | 2.088 | 1 | 0.597 | 1.11 | 0.98 |
| Hf3–F21 | 2.090 | 1 | 0.593 | 1.11 | 0.98 |
| Hf3–F4 | 2.120 | 1 | 0.541 | 1.12 | 1.00 |
| Hf1–F5 | 2.121 | 1 | 0.547 | 1.12 | 1.00 |
| Hf2–F8 | 2.124 | 1 | 0.545 | 1.13 | 1.00 |
| Hf4–F23 | 2.129 | 1 | 0.536 | 1.13 | 1.00 |
| Hf4–F20 | 2.159 | 1 | 0.488 | 1.12 | 1.04 |
| Hf2–F11 | 2.175 | 1 | 0.468 | 1.13 | 1.04 |
| Hf1–F18 | 2.179 | 1 | 0.463 | 1.13 | 1.05 |
| Tb1–F13 | 2.217 | 1 | 0.461 | 1.20 | 1.02 |
| Tb1–F26 | 2.220 | 1 | 0.456 | 1.20 | 1.02 |
| Tb2–F15 | 2.220 | 1 | 0.455 | 1.20 | 1.02 |
| Tb2–F21 | 2.233 | 1 | 0.454 | 1.21 | 1.03 |
| Tb2–F11 | 2.256 | 1 | 0.423 | 1.22 | 1.04 |
| Tb2–F16 | 2.256 | 1 | 0.419 | 1.22 | 1.04 |
| Tb1–F28 | 2.257 | 1 | 0.419 | 1.22 | 1.04 |
| Tb2–F24 | 2.257 | 1 | 0.415 | 1.22 | 1.04 |
| Tb1–F8 | 2.260 | 1 | 0.430 | 1.22 | 1.04 |
| Tb2–F6 | 2.269 | 1 | 0.400 | 1.23 | 1.04 |
| Tb1–F3 | 2.288 | 1 | 0.384 | 1.24 | 1.05 |
| Tb2–F19 | 2.289 | 1 | 0.397 | 1.24 | 1.05 |
| Tb1–F4 | 2.347 | 1 | 0.332 | 1.27 | 1.08 |
| Tb1–F9 | 2.434 | 1 | 0.264 | 1.29 | 1.14 |
| Tb1–F9 | 2.581 | 1 | 0.182 | 1.37 | 1.21 |
| Tb2–F4 | 2.601 | 1 | 0.174 | 1.38 | 1.22 |
| Tb1–F11 | 2.625 | 1 | 0.165 | 1.39 | 1.23 |
| Pr1–F10 | 2.318 | 1 | 0.400 | 1.27 | 1.04 |
| Pr1–F2 | 2.331 | 1 | 0.391 | 1.28 | 1.05 |
| Pr1–F1 | 2.334 | 1 | 0.394 | 1.28 | 1.05 |
| Pr2–F14 | 2.337 | 1 | 0.385 | 1.29 | 1.05 |
| Pr1–F25 | 2.350 | 1 | 0.372 | 1.29 | 1.06 |
| Pr2–F17 | 2.363 | 1 | 0.366 | 1.30 | 1.06 |
| Pr2–F27 | 2.370 | 1 | 0.356 | 1.30 | 1.07 |
| Pr2–F12 | 2.373 | 1 | 0.358 | 1.31 | 1.07 |
| Pr1–F7 | 2.420 | 1 | 0.331 | 1.31 | 1.11 |
| Pr1–F20 | 2.421 | 1 | 0.320 | 1.33 | 1.09 |
| Pr2–F22 | 2.422 | 1 | 0.330 | 1.31 | 1.11 |
| Pr2–F18 | 2.426 | 1 | 0.317 | 1.33 | 1.09 |
| Pr2–F23 | 2.427 | 1 | 0.321 | 1.31 | 1.12 |
| Pr1–F5 | 2.465 | 1 | 0.291 | 1.36 | 1.11 |
| Pr2–F20 | 2.563 | 1 | 0.230 | 1.38 | 1.18 |
| Pr1–F18 | 2.576 | 1 | 0.223 | 1.39 | 1.18 |
| Pr1–F5 | 2.583 | 1 | 0.215 | 1.39 | 1.19 |
| Pr2–F23 | 2.642 | 1 | 0.186 | 1.43 | 1.22 |

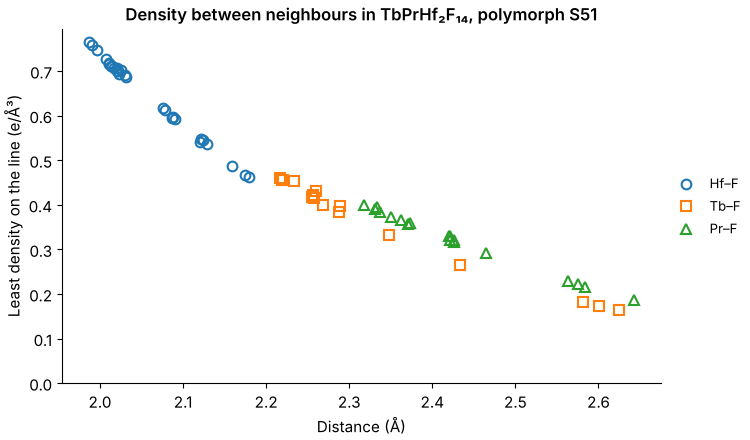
The least electron density on the straight line between each pair of neighbours, against their distance.

This is the density in e/Å³ along the densest contact of each pair of elements, against the share of the way from the first atom to the second.

| Share | Hf–F, 1.99 Å | Tb–F, 2.22 Å | Pr–F, 2.32 Å |
| --- | --- | --- | --- |
| 0.15 | 95.4 | 59.4 | 45.1 |
| 0.20 | 28.1 | 17.5 | 14.1 |
| 0.25 | 11.5 | 7.18 | 5.31 |
| 0.30 | 6.02 | 3.92 | 2.95 |
| 0.35 | 3.29 | 2.24 | 1.84 |
| 0.40 | 1.83 | 1.27 | 1.13 |
| 0.45 | 1.1 | 0.745 | 0.694 |
| 0.50 | 0.805 | 0.509 | 0.467 |
| 0.55 | 0.782 | 0.464 | 0.4 |
| 0.60 | 0.979 | 0.575 | 0.472 |
| 0.65 | 1.44 | 0.882 | 0.719 |
| 0.70 | 2.28 | 1.51 | 1.26 |
| 0.75 | 3.73 | 2.68 | 2.31 |
| 0.80 | 6.08 | 4.8 | 4.29 |
| 0.85 | 9.44 | 8.24 | 7.68 |

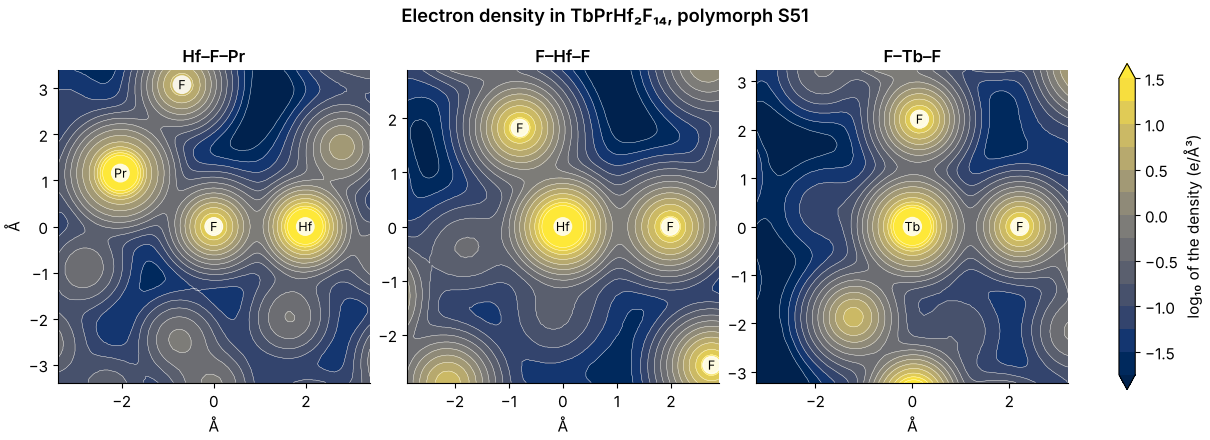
The density of all electrons in planes through Hf–F–Pr, F–Hf–F and F–Tb–F, with contours a quarter of a decade apart. Atoms within 0.35 Å of a plane are labelled.

The electron localisation function, ELF, is near 1 where electrons pair, 0.5 in a uniform gas, and near 0 between closed shells. It was found from the smooth valence orbitals on a grid of 28×64×64 points, so it is only qualitative near a nucleus, and means nothing inside the cores. These are its values along the same lines.

| Share | Hf–F | Tb–F | Pr–F |
| --- | --- | --- | --- |
| 0.25 | 0.87 | 0.24 | 0.78 |
| 0.30 | 0.86 | 0.35 | 0.81 |
| 0.35 | 0.78 | 0.38 | 0.80 |
| 0.40 | 0.56 | 0.32 | 0.71 |
| 0.45 | 0.28 | 0.21 | 0.48 |
| 0.50 | 0.16 | 0.14 | 0.21 |
| 0.55 | 0.23 | 0.18 | 0.12 |
| 0.60 | 0.48 | 0.38 | 0.23 |
| 0.65 | 0.72 | 0.65 | 0.52 |
| 0.70 | 0.81 | 0.80 | 0.76 |
| 0.75 | 0.81 | 0.83 | 0.82 |

| Pair | Mean ELF where the density is least |
| --- | --- |
| Hf–F | 0.17 |
| Tb–F | 0.13 |
| Pr–F | 0.10 |

Its maxima above 0.6 that lie over 0.45 Å from every nucleus mark bonding pairs, lone pairs, or the closed outer shell of an anion or a cation. One this close to a heavy atom can lie inside its core. In a void with almost no density the function is unreliable. Those over 0.5 Å beyond the nearest atom's covalent radius aren't listed. This is the highest beside each site.

| Nearest site | ELF | Fractional position | Distance (Å) | Next nearest | Its distance (Å) |
| --- | --- | --- | --- | --- | --- |
| Hf2 | 0.89 | 0.714 0.047 0.547 | 0.55 | F9 | 1.71 |
| Hf3 | 0.88 | 0.321 0.078 0.047 | 0.55 | F1 | 1.70 |
| Hf4 | 0.88 | 0.786 0.562 0.000 | 0.56 | F24 | 1.76 |
| Hf1 | 0.88 | 0.464 0.578 0.562 | 0.55 | F16 | 1.71 |
| F8 | 0.85 | 0.286 0.938 0.516 | 0.57 | F10 | 2.27 |
| F21 | 0.85 | 0.393 0.297 0.891 | 0.55 | F19 | 2.44 |
| F23 | 0.85 | 0.679 0.344 0.141 | 0.58 | F17 | 2.25 |
| F5 | 0.85 | 0.429 0.781 0.391 | 0.53 | F7 | 2.33 |
| F22 | 0.85 | 0.214 0.516 0.000 | 0.55 | Hf4 | 2.32 |
| F19 | 0.85 | 0.893 0.141 0.016 | 0.57 | F17 | 2.36 |
| F9 | 0.85 | 0.750 0.859 0.656 | 0.56 | Hf2 | 2.35 |
| F11 | 0.85 | 0.357 0.109 0.750 | 0.57 | F21 | 2.33 |
| F7 | 0.85 | 0.893 0.625 0.531 | 0.55 | F3 | 2.36 |
| F15 | 0.85 | 0.107 0.406 0.578 | 0.55 | Tb2 | 2.27 |
| F1 | 0.85 | 0.071 0.000 0.203 | 0.53 | Hf3 | 2.31 |
| F14 | 0.85 | 0.214 0.234 0.469 | 0.57 | F6 | 2.28 |
| F26 | 0.85 | 0.000 0.719 0.953 | 0.55 | Tb1 | 2.25 |
| F12 | 0.85 | 0.964 0.125 0.344 | 0.56 | F10 | 2.23 |
| F28 | 0.85 | 0.500 0.641 0.812 | 0.55 | Hf4 | 2.24 |
| F16 | 0.85 | 0.679 0.484 0.703 | 0.57 | Tb2 | 2.22 |
| F2 | 0.85 | 0.821 0.906 0.078 | 0.53 | Hf3 | 2.27 |
| F6 | 0.85 | 0.893 0.203 0.578 | 0.57 | Hf2 | 2.20 |
| F20 | 0.85 | 0.750 0.594 0.219 | 0.55 | Hf4 | 2.35 |
| F4 | 0.85 | 0.750 0.031 0.812 | 0.55 | F9 | 2.15 |
| F18 | 0.85 | 0.357 0.531 0.328 | 0.54 | F27 | 2.22 |
| F10 | 0.85 | 0.714 0.891 0.438 | 0.53 | Hf2 | 2.22 |
| F13 | 0.85 | 0.250 0.891 0.969 | 0.53 | F25 | 2.16 |
| F27 | 0.85 | 0.821 0.391 0.453 | 0.54 | Pr2 | 2.27 |
| F24 | 0.85 | 0.000 0.422 0.906 | 0.54 | Hf4 | 2.25 |
| F25 | 0.85 | 0.250 0.734 0.094 | 0.54 | Pr1 | 2.15 |
| F17 | 0.85 | 0.393 0.156 0.203 | 0.57 | Pr2 | 2.28 |
| F3 | 0.85 | 0.143 0.734 0.609 | 0.54 | Hf1 | 2.20 |
| Pr2 | 0.83 | 0.071 0.328 0.203 | 0.83 | F23 | 1.87 |
| Pr1 | 0.83 | 0.786 0.812 0.281 | 0.79 | F2 | 1.92 |

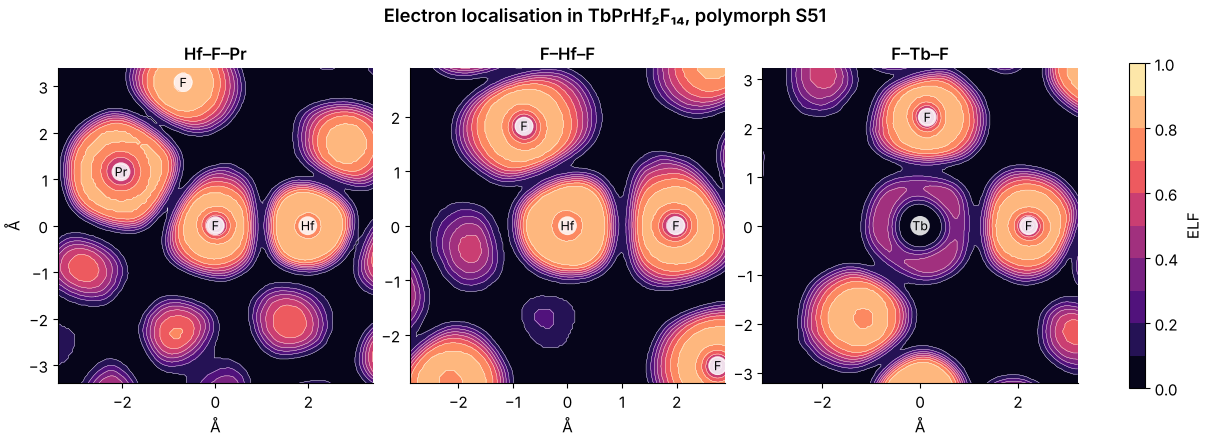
The electron localisation function of the valence electrons in planes through Hf–F–Pr, F–Hf–F and F–Tb–F. Atoms within 0.35 Å of a plane are labelled, and values inside their cores mean nothing. Any specks or ragged edges where the density is low are numerical noise.

VASP averages an electron's electrostatic energy in the smooth density over a small sphere round each nucleus. Between atoms of one element, a lower energy tends to bind the core electrons more tightly. It isn't a core level, which also feels exchange and correlation, and the true shape of the atom's own shells inside its sphere. So calculated core levels can split by more or less. These are VASP's values in eV, with the atoms in order of atomic number.

```
 average (electrostatic) potential at core
       1-118.8309       2-119.2663       3-119.3385       4-119.2435       5-119.5384
       6-119.4325       7-119.0192       8-119.1784       9-119.5010      10-119.3589
      11-119.3890      12-118.9813      13-119.3870      14-119.6307      15-119.4324
      16-118.9695      17-119.2887      18-119.3286      19-119.1503      20-119.4113
      21-119.4537      22-119.0828      23-119.5410      24-119.4705      25-119.3757
      26-119.4550      27-119.2956      28-119.0159      29 -42.0409      30 -42.2532
      31 -39.8593      32 -39.6459      33 -96.2375      34 -96.1983      35 -96.0836
      36 -96.2599
```

| Site | Energy at the core (eV) | Below the element's mean (eV) | Madelung potential of the Bader charges (V) | Of the nominal charges (V) |
| --- | --- | --- | --- | --- |
| Tb1 | -39.859 | +0.11 | -21.82 | -28.24 |
| Tb2 | -39.646 | -0.11 | -21.83 | -28.34 |
| Pr1 | -42.041 | -0.11 | -21.50 | -27.27 |
| Pr2 | -42.253 | +0.11 | -21.28 | -26.91 |
| Hf1 | -96.237 | +0.04 | -27.24 | -37.49 |
| Hf2 | -96.198 | 0.00 | -27.19 | -37.43 |
| Hf3 | -96.084 | -0.11 | -27.42 | -37.69 |
| Hf4 | -96.260 | +0.07 | -27.23 | -37.52 |
| F1 | -118.831 | -0.47 | +7.78 | +10.38 |
| F2 | -119.266 | -0.03 | +8.55 | +11.40 |
| F3 | -119.338 | +0.04 | +8.17 | +11.26 |
| F4 | -119.243 | -0.06 | +9.24 | +12.46 |
| F5 | -119.538 | +0.24 | +9.43 | +12.16 |
| F6 | -119.433 | +0.13 | +8.91 | +12.35 |
| F7 | -119.019 | -0.28 | +8.63 | +11.57 |
| F8 | -119.178 | -0.12 | +8.74 | +11.91 |
| F9 | -119.501 | +0.20 | +9.01 | +12.16 |
| F10 | -119.359 | +0.06 | +8.40 | +11.40 |
| F11 | -119.389 | +0.09 | +9.67 | +12.97 |
| F12 | -118.981 | -0.32 | +7.96 | +10.63 |
| F13 | -119.387 | +0.09 | +8.84 | +12.16 |
| F14 | -119.631 | +0.33 | +8.85 | +11.99 |
| F15 | -119.432 | +0.13 | +8.59 | +11.82 |
| F16 | -118.969 | -0.33 | +7.78 | +10.79 |
| F17 | -119.289 | -0.01 | +8.44 | +11.26 |
| F18 | -119.329 | +0.03 | +9.69 | +12.41 |
| F19 | -119.150 | -0.15 | +8.71 | +11.89 |
| F20 | -119.411 | +0.11 | +9.87 | +12.64 |
| F21 | -119.454 | +0.15 | +8.96 | +12.20 |
| F22 | -119.083 | -0.22 | +8.72 | +11.66 |
| F23 | -119.541 | +0.24 | +9.46 | +12.21 |
| F24 | -119.471 | +0.17 | +8.37 | +11.55 |
| F25 | -119.376 | +0.08 | +9.00 | +12.08 |
| F26 | -119.455 | +0.16 | +8.51 | +11.64 |
| F27 | -119.296 | 0.00 | +8.93 | +11.98 |
| F28 | -119.016 | -0.28 | +7.77 | +10.71 |

The Madelung potentials are Ewald sums over point charges at the other nuclei. A higher one binds electrons more tightly, but it leaves out the atom's own charge and the shapes of its neighbours, so it need not follow small shifts. Their energy, E = ½ Σ qV, is -9.75 eV per atom with the Bader charges and -17.53 with the nominal ones.

## Thermal expansion and heat capacity of polymorph S51

The phonons here are calculated in the learned interatomic potential that was used for the structure search.

A harmonic crystal doesn't expand. A real one does because its frequencies change with strain, so that straining it can lower the phonons' free energy at the cost of some elastic energy. Two routes are taken. The first expands to first order about the static structure, which gives every direction. The second finds the least of the free energy over several volumes, which also gives the bulk modulus against temperature, but it keeps the static shape of the cell at each volume. Neither includes the change of frequency that the phonons' own amplitudes bring.

### Polymorph S51

The structure (P1, 36 atoms) was taken from DFT and relaxed again in the learned potential, since phonons need a structure at rest in the forces that are used. Its volume went from 12.735 to 13.901 Å³ per atom, a change of 9.2%, and the furthest that an atom moved within the cell was 0.747 Å. The conventional cell is then a = 5.158, b = 10.116 and c = 10.319 Å, with α = 77.5°, β = 76.5° and γ = 75.9°.

The force constants come from moving each of the 36 atoms of the primitive cell by ±0.02 Å along three axes, in a supercell of 2916 atoms. On a mesh of 12×6×6 wave vectors, which avoids Γ, the frequencies reach 19.01 THz and average 8.05 THz. The lowest is 0.16 THz, so none is imaginary.

The mesh's modes are spread as follows, per atom of the crystal. Each mode is divided among the elements by their shares of its kinetic energy.

| Frequency (THz) | All | F | Pr | Tb | Hf |
| --- | --- | --- | --- | --- | --- |
| 0.00 to 0.63 | 0.0035 | 0.0010 | 0.0005 | 0.0006 | 0.0013 |
| 0.63 to 1.27 | 0.0325 | 0.0107 | 0.0052 | 0.0050 | 0.0117 |
| 1.27 to 1.90 | 0.0913 | 0.0364 | 0.0130 | 0.0131 | 0.0288 |
| 1.90 to 2.53 | 0.1534 | 0.0744 | 0.0173 | 0.0165 | 0.0452 |
| 2.53 to 3.17 | 0.2028 | 0.1214 | 0.0201 | 0.0195 | 0.0418 |
| 3.17 to 3.80 | 0.1687 | 0.1083 | 0.0181 | 0.0188 | 0.0236 |
| 3.80 to 4.44 | 0.1555 | 0.1026 | 0.0166 | 0.0168 | 0.0194 |
| 4.44 to 5.07 | 0.1632 | 0.1068 | 0.0177 | 0.0199 | 0.0188 |
| 5.07 to 5.70 | 0.1451 | 0.0952 | 0.0168 | 0.0164 | 0.0167 |
| 5.70 to 6.34 | 0.1400 | 0.1019 | 0.0141 | 0.0113 | 0.0128 |
| 6.34 to 6.97 | 0.1602 | 0.1293 | 0.0058 | 0.0081 | 0.0171 |
| 6.97 to 7.60 | 0.1618 | 0.1355 | 0.0035 | 0.0044 | 0.0183 |
| 7.60 to 8.24 | 0.1331 | 0.1133 | 0.0037 | 0.0029 | 0.0131 |
| 8.24 to 8.87 | 0.1226 | 0.1058 | 0.0030 | 0.0027 | 0.0111 |
| 8.87 to 9.50 | 0.1435 | 0.1220 | 0.0040 | 0.0035 | 0.0141 |
| 9.50 to 10.14 | 0.1521 | 0.1372 | 0.0030 | 0.0033 | 0.0086 |
| 10.14 to 10.77 | 0.0922 | 0.0847 | 0.0019 | 0.0015 | 0.0041 |
| 10.77 to 11.41 | 0.0006 | 0.0006 | 0.0000 | 0.0000 | 0.0000 |
| 11.41 to 12.04 | 0.0556 | 0.0543 | 0.0007 | 0.0000 | 0.0004 |
| 12.04 to 12.67 | 0.0729 | 0.0708 | 0.0001 | 0.0003 | 0.0017 |
| 12.67 to 13.31 | 0.1485 | 0.1431 | 0.0002 | 0.0004 | 0.0049 |
| 13.31 to 13.94 | 0.1461 | 0.1380 | 0.0001 | 0.0004 | 0.0076 |
| 13.94 to 14.57 | 0.1085 | 0.1030 | 0.0002 | 0.0004 | 0.0050 |
| 14.57 to 15.21 | 0.0244 | 0.0237 | 0.0000 | 0.0001 | 0.0006 |
| 15.21 to 15.84 | 0.0013 | 0.0012 | 0.0000 | 0.0000 | 0.0001 |
| 15.84 to 16.47 | 0.0240 | 0.0230 | 0.0001 | 0.0001 | 0.0009 |
| 16.47 to 17.11 | 0.0491 | 0.0462 | 0.0002 | 0.0002 | 0.0026 |
| 17.11 to 17.74 | 0.0361 | 0.0335 | 0.0001 | 0.0001 | 0.0024 |
| 17.74 to 18.38 | 0.0170 | 0.0168 | 0.0000 | 0.0000 | 0.0001 |
| 18.38 to 19.01 | 0.0941 | 0.0926 | 0.0005 | 0.0006 | 0.0005 |

#### Heat capacity and entropy

With x = hν/kT, a mode adds k·x²eˣ/(eˣ − 1)² to the heat capacity, k[x/(eˣ − 1) − ln(1 − e⁻ˣ)] to the entropy, and hν/2 + kT ln(1 − e⁻ˣ) to the free energy. These are averaged over the mesh, and given per atom. The mean square frequency is 86.05 THz², which corresponds to a Debye temperature of (h/k)·√(5⟨ν²⟩/3) = 575 K.

| T (K) | Free energy (meV) | Energy (meV) | Entropy (k) | Cv (k) | Cv (J/(g K)) |
| --- | --- | --- | --- | --- | --- |
| 0 | 49.96 | 49.96 | 0.0000 | 0.0000 | 0.0000 |
| 30 | 49.89 | 50.13 | 0.0920 | 0.2251 | 0.0365 |
| 40 | 49.78 | 50.39 | 0.1783 | 0.3844 | 0.0623 |
| 50 | 49.58 | 50.79 | 0.2817 | 0.5488 | 0.0890 |
| 75 | 48.66 | 52.41 | 0.5802 | 0.9442 | 0.1531 |
| 100 | 47.06 | 54.83 | 0.9008 | 1.2918 | 0.2095 |
| 125 | 44.78 | 57.93 | 1.2214 | 1.5838 | 0.2569 |
| 150 | 41.81 | 61.61 | 1.5321 | 1.8232 | 0.2957 |
| 200 | 33.94 | 70.27 | 2.1081 | 2.1728 | 0.3524 |
| 250 | 23.74 | 80.16 | 2.6191 | 2.3998 | 0.3892 |
| 300 | 11.46 | 90.85 | 3.0708 | 2.5502 | 0.4136 |
| 350 | −2.65 | 102.07 | 3.4721 | 2.6528 | 0.4302 |
| 400 | −18.40 | 113.66 | 3.8314 | 2.7251 | 0.4420 |
| 450 | −35.62 | 125.52 | 4.1555 | 2.7776 | 0.4505 |
| 500 | −54.17 | 137.58 | 4.4503 | 2.8167 | 0.4568 |
| 600 | −94.82 | 162.10 | 4.9689 | 2.8697 | 0.4654 |
| 700 | −139.60 | 186.98 | 5.4140 | 2.9029 | 0.4708 |
| 800 | −187.96 | 212.10 | 5.8031 | 2.9250 | 0.4744 |
| 900 | −239.49 | 237.37 | 6.1486 | 2.9403 | 0.4769 |
| 1000 | −293.83 | 262.76 | 6.4590 | 2.9514 | 0.4787 |

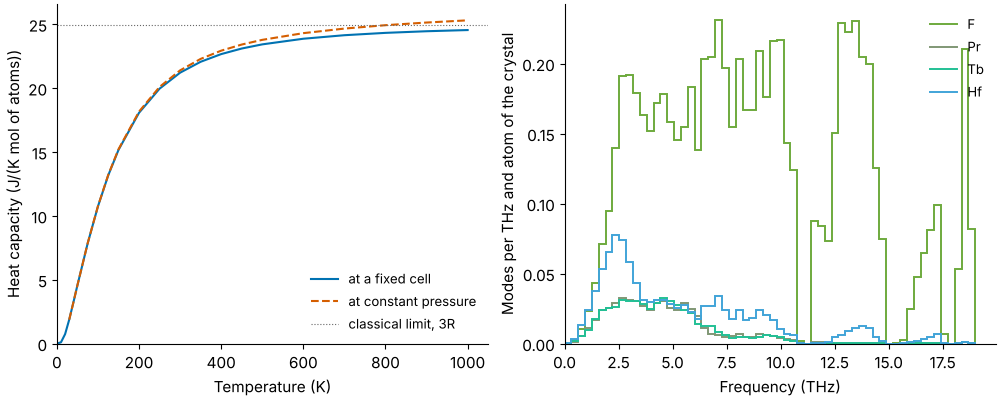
The lattice's heat capacity in S51 (left), and the density of the phonons from which it comes, divided among the elements by their shares of each mode's kinetic energy (right).

#### Stiffness

The cell was strained by ±0.6% in each of the six Voigt directions, with shears as engineering strains, and its atoms were relaxed each time. x, y and z are the Cartesian axes in which the conventional cell's unit vectors are a = (1.000, −0.001, 0.000), b = (0.245, 0.970, 0.000), c = (0.234, 0.165, 0.958). Stresses are in GPa, and positive in tension.

| Strain | xx | yy | zz | yz | xz | xy | Energy (meV/atom) | Largest shift (Å) |
| --- | --- | --- | --- | --- | --- | --- | --- | --- |
| +xx | 0.283 | 0.115 | 0.065 | −0.038 | 0.035 | −0.065 | 0.073 | 0.040 |
| −xx | −0.276 | −0.119 | −0.067 | 0.028 | −0.039 | 0.065 | 0.072 | 0.039 |
| +yy | 0.110 | 0.476 | 0.203 | 0.120 | −0.037 | −0.025 | 0.125 | 0.037 |
| −yy | −0.124 | −0.492 | −0.220 | −0.114 | 0.028 | 0.036 | 0.128 | 0.038 |
| +zz | 0.065 | 0.207 | 0.473 | 0.007 | −0.022 | −0.015 | 0.128 | 0.029 |
| −zz | −0.067 | −0.218 | −0.470 | 0.000 | 0.021 | 0.017 | 0.127 | 0.029 |
| +yz | −0.032 | 0.117 | 0.004 | 0.347 | −0.016 | −0.017 | 0.095 | 0.022 |
| −yz | 0.034 | −0.116 | −0.003 | −0.349 | 0.016 | 0.016 | 0.096 | 0.023 |
| +xz | 0.039 | −0.033 | −0.022 | −0.014 | 0.326 | −0.173 | 0.090 | 0.014 |
| −xz | −0.036 | 0.033 | 0.021 | 0.017 | −0.328 | 0.174 | 0.090 | 0.014 |
| +xy | −0.064 | −0.029 | −0.016 | −0.015 | −0.174 | 0.242 | 0.068 | 0.015 |
| −xy | 0.067 | 0.031 | 0.016 | 0.018 | 0.172 | −0.241 | 0.068 | 0.015 |

Each column of the stiffness is the difference between two such stresses over 0.012. So C₁₁ = (0.283 − (−0.276))/0.012 = 46.6 GPa. Making the matrix symmetric and giving it the relaxed structure's symmetry changes no entry by more than 0.1 GPa.

| C (GPa) | xx | yy | zz | yz | xz | xy |
| --- | --- | --- | --- | --- | --- | --- |
| xx | 46.6 | 19.5 | 11.0 | −5.5 | 6.2 | −10.9 |
| yy | 19.5 | 80.7 | 35.3 | 19.4 | −5.5 | −5.0 |
| zz | 11.0 | 35.3 | 78.6 | 0.6 | −3.6 | −2.7 |
| yz | −5.5 | 19.4 | 0.6 | 58.0 | −2.6 | −2.7 |
| xz | 6.2 | −5.5 | −3.6 | −2.6 | 54.5 | −28.9 |
| xy | −10.9 | −5.0 | −2.7 | −2.7 | −28.9 | 40.2 |

Its least eigenvalue is 16.2 GPa, so it resists every strain. Its inverse is the compliance S, and one over the sum of S's upper left nine entries is the static bulk modulus under even pressure, 30.9 GPa.

#### Grüneisen parameters

The force constants were calculated again in each of the twelve strained cells. A mode with eigenvector e and angular frequency ω then has γᵢ = −⟨e|∂D/∂εᵢ|e⟩/(2ω²) = −∂ln ω/∂εᵢ, where D is the dynamical matrix, and its volume parameter is the mean of γ along x, y and z. The optical modes at Γ are these. Modes within 0.005 THz share their mean. No separate long-range electric term is added to the phonons, so the splitting of longitudinal from transverse optical modes is missing at Γ and rough near it.

| Mode | THz | Mostly | γ xx | γ yy | γ zz | γ volume |
| --- | --- | --- | --- | --- | --- | --- |
| 4 | 1.34 | F 40% | −0.89 | 0.14 | −0.59 | −0.45 |
| 5 | 1.74 | F 56% | −1.26 | 0.29 | −1.66 | −0.87 |
| 6 | 1.82 | F 42% | 0.08 | 0.72 | −0.36 | 0.15 |
| 7 | 1.98 | F 68% | 0.23 | −1.03 | 0.30 | −0.17 |
| 8 | 2.14 | F 70% | 0.28 | −0.23 | 0.54 | 0.19 |
| 9 | 2.14 | F 52% | 0.28 | −0.23 | 0.54 | 0.19 |
| 10 | 2.41 | F 70% | 2.97 | 1.73 | 2.08 | 2.26 |
| 11 | 2.52 | F 70% | 2.61 | 3.36 | 2.47 | 2.81 |
| 12 | 2.58 | F 43% | 0.90 | 1.32 | 1.44 | 1.22 |
| 13 | 2.62 | F 70% | 3.03 | 2.61 | 1.67 | 2.44 |
| 14 | 2.79 | F 61% | 2.05 | 0.41 | 1.10 | 1.19 |
| 15 | 2.80 | F 63% | 2.08 | 1.00 | 0.71 | 1.26 |
| 16 | 2.94 | F 70% | 2.29 | 2.02 | 1.56 | 1.96 |
| 17 | 3.01 | F 59% | 2.32 | 1.07 | 1.01 | 1.47 |
| 18 | 3.12 | F 66% | 0.84 | 0.48 | 1.37 | 0.90 |
| 19 | 3.21 | F 70% | 3.73 | 1.57 | 1.65 | 2.32 |
| 20 | 3.32 | F 65% | 2.67 | 1.40 | 1.98 | 2.02 |
| 21 | 3.40 | F 65% | 1.58 | 1.06 | 1.09 | 1.24 |
| 22 | 3.49 | F 71% | 1.55 | 0.57 | 0.80 | 0.97 |
| 23 | 3.56 | F 68% | 1.45 | 0.75 | 0.84 | 1.01 |
| 24 | 3.80 | F 57% | 1.22 | 0.97 | 1.65 | 1.28 |
| 25 | 3.86 | F 55% | −0.39 | 0.18 | 0.48 | 0.09 |
| 26 | 4.04 | F 70% | 0.50 | 0.61 | 0.44 | 0.52 |
| 27 | 4.06 | F 54% | −0.16 | 1.25 | 0.89 | 0.66 |
| 28 | 4.16 | F 66% | 0.92 | 1.55 | 0.90 | 1.12 |
| 29 | 4.28 | F 61% | 1.25 | 2.42 | 1.52 | 1.73 |
| 30 | 4.38 | F 75% | 1.18 | 1.33 | 1.24 | 1.25 |
| 31 | 4.42 | F 61% | 0.48 | 0.78 | 0.99 | 0.75 |
| 32 | 4.55 | F 61% | −0.06 | 1.49 | 1.08 | 0.84 |
| 33 | 4.74 | F 57% | 0.33 | 1.76 | 0.76 | 0.95 |
| 34 | 4.81 | F 75% | 2.04 | 2.53 | 1.73 | 2.10 |
| 35 | 5.02 | F 56% | 0.98 | 1.88 | 0.99 | 1.29 |
| 36 | 5.23 | F 54% | 0.77 | 1.14 | 0.90 | 0.93 |
| 37 | 5.29 | F 55% | 0.22 | 0.73 | 0.37 | 0.44 |
| 38 | 5.34 | F 71% | 1.11 | 0.79 | 1.05 | 0.98 |
| 39 | 5.58 | F 54% | 0.93 | 0.77 | 0.68 | 0.79 |
| 40 | 5.65 | F 62% | 0.41 | 0.58 | 0.07 | 0.35 |
| 41 | 5.74 | F 67% | 0.25 | 0.67 | 0.52 | 0.48 |
| 42 | 5.83 | F 66% | 1.18 | 1.32 | 0.73 | 1.08 |
| 43 | 5.89 | F 81% | 0.25 | −0.09 | 0.44 | 0.20 |
| 44 | 6.04 | F 75% | 0.35 | 0.42 | 0.76 | 0.51 |
| 45 | 6.16 | F 75% | −0.26 | 0.58 | −0.06 | 0.09 |
| 46 | 6.36 | F 68% | 0.00 | −0.01 | 0.09 | 0.02 |
| 47 | 6.40 | F 76% | 0.03 | 0.36 | 0.49 | 0.29 |
| 48 | 6.45 | F 80% | 0.81 | 1.34 | 0.96 | 1.03 |
| 49 | 6.67 | F 83% | 0.27 | 1.18 | 0.49 | 0.64 |
| 50 | 6.70 | F 84% | 1.03 | 1.19 | 0.61 | 0.94 |
| 51 | 6.92 | F 67% | 0.38 | 0.13 | 0.09 | 0.20 |
| 52 | 6.98 | F 76% | 0.68 | 0.86 | 0.76 | 0.76 |
| 53 | 7.03 | F 74% | 0.66 | 1.08 | 0.85 | 0.86 |
| 54 | 7.12 | F 81% | 0.95 | 0.87 | 0.56 | 0.79 |
| 55 | 7.13 | F 89% | 0.88 | 1.07 | 0.64 | 0.86 |
| 56 | 7.28 | F 83% | 0.83 | 0.40 | 0.85 | 0.69 |
| 57 | 7.40 | F 88% | 0.29 | 0.40 | 0.57 | 0.42 |
| 58 | 7.45 | F 85% | 0.38 | 1.03 | 0.76 | 0.72 |
| 59 | 7.75 | F 72% | 0.68 | 0.66 | 0.64 | 0.66 |
| 60 | 7.81 | F 89% | 1.17 | 0.28 | 1.08 | 0.85 |
| 61 | 7.98 | F 77% | 0.64 | 1.03 | 0.96 | 0.87 |
| 62 | 8.04 | F 85% | 0.27 | 0.81 | 0.67 | 0.59 |
| 63 | 8.17 | F 88% | 0.75 | 0.41 | 0.49 | 0.55 |
| 64 | 8.18 | F 84% | 0.51 | 0.88 | 0.94 | 0.78 |
| 65 | 8.57 | F 92% | 0.59 | 0.16 | 0.80 | 0.51 |
| 66 | 8.79 | F 89% | 0.24 | 0.55 | 0.27 | 0.35 |
| 67 | 8.89 | F 90% | 0.65 | 0.98 | 1.01 | 0.88 |
| 68 | 8.98 | F 91% | 0.76 | 0.75 | 0.78 | 0.77 |
| 69 | 9.21 | F 85% | 0.75 | 0.68 | 0.52 | 0.65 |
| 70 | 9.25 | F 75% | 0.45 | 0.86 | 0.60 | 0.64 |
| 71 | 9.43 | F 93% | 0.87 | 0.71 | 0.66 | 0.74 |
| 72 | 9.62 | F 88% | 0.91 | 0.57 | 0.66 | 0.71 |
| 73 | 9.70 | F 95% | 0.84 | 0.68 | 0.88 | 0.80 |
| 74 | 9.86 | F 94% | 0.97 | 0.31 | 0.72 | 0.67 |
| 75 | 9.93 | F 94% | 0.83 | 0.21 | 0.36 | 0.47 |
| 76 | 10.02 | F 89% | 0.53 | 0.54 | 0.83 | 0.63 |
| 77 | 10.18 | F 94% | 0.59 | 0.45 | 0.50 | 0.51 |
| 78 | 10.28 | F 97% | 1.00 | 0.29 | 0.33 | 0.54 |
| 79 | 10.44 | F 95% | 0.59 | 0.79 | 0.48 | 0.62 |
| 80 | 10.68 | F 89% | 0.32 | 0.83 | 0.55 | 0.57 |
| 81 | 11.57 | F 98% | −0.16 | 0.75 | 0.24 | 0.28 |
| 82 | 11.72 | F 98% | −0.16 | 0.43 | 0.25 | 0.18 |
| 83 | 12.22 | F 99% | 0.50 | 0.80 | 0.82 | 0.71 |
| 84 | 12.49 | F 98% | 0.46 | 0.63 | 0.91 | 0.67 |
| 85 | 12.67 | F 97% | 0.33 | 0.92 | 0.73 | 0.66 |
| 86 | 12.68 | F 97% | 0.25 | 0.51 | 0.64 | 0.47 |
| 87 | 12.81 | F 96% | −0.04 | 0.94 | 0.37 | 0.43 |
| 88 | 12.99 | F 98% | 0.19 | 0.55 | 0.84 | 0.53 |
| 89 | 13.08 | F 98% | 0.18 | 0.55 | 0.35 | 0.36 |
| 90 | 13.21 | F 96% | 0.09 | 0.59 | 0.53 | 0.40 |
| 91 | 13.34 | F 96% | 0.19 | 0.62 | 0.54 | 0.45 |
| 92 | 13.34 | F 96% | 0.19 | 0.62 | 0.54 | 0.45 |
| 93 | 13.57 | F 95% | 0.15 | 0.97 | 0.53 | 0.55 |
| 94 | 13.65 | F 95% | 0.10 | 0.79 | 0.49 | 0.46 |
| 95 | 13.85 | F 93% | 0.44 | 0.97 | 0.82 | 0.74 |
| 96 | 13.90 | F 93% | 0.46 | 0.58 | 0.37 | 0.47 |
| 97 | 14.02 | F 94% | 0.34 | 0.95 | 0.84 | 0.71 |
| 98 | 14.07 | F 93% | 0.48 | 0.75 | 0.89 | 0.71 |
| 99 | 14.34 | F 97% | 0.81 | 0.59 | 0.64 | 0.68 |
| 100 | 14.56 | F 97% | 0.44 | 0.54 | 0.72 | 0.56 |
| 101 | 14.65 | F 97% | 0.33 | 0.48 | 0.60 | 0.47 |
| 102 | 16.63 | F 99% | 0.26 | 0.43 | 0.46 | 0.38 |
| 103 | 17.40 | F 92% | −0.01 | 0.32 | 0.31 | 0.21 |
| 104 | 17.47 | F 92% | 0.05 | 0.38 | 0.14 | 0.19 |
| 105 | 18.33 | F 99% | 0.13 | 0.24 | 0.28 | 0.22 |
| 106 | 18.68 | F 96% | 0.23 | 0.30 | 0.33 | 0.29 |
| 107 | 18.72 | F 97% | 0.17 | 0.28 | 0.30 | 0.25 |
| 108 | 19.02 | F 99% | 0.14 | 0.28 | 0.31 | 0.24 |

Over the whole mesh, with the branches numbered by frequency at each wave vector:

| Branch | Range (THz) | Mean γ | Its standard deviation | Heat capacity at 300 K (k) | Mostly |
| --- | --- | --- | --- | --- | --- |
| 1 | 0.16 to 1.51 | −1.70 | 1.61 | 0.998 | F 35% |
| 2 | 0.33 to 1.77 | −0.86 | 0.96 | 0.996 | Hf 35% |
| 3 | 0.38 to 1.88 | −0.58 | 1.23 | 0.995 | F 36% |
| 4 | 1.28 to 2.07 | −0.59 | 0.75 | 0.994 | F 40% |
| 5 | 1.48 to 2.16 | −0.23 | 0.91 | 0.992 | F 41% |
| 6 | 1.73 to 2.27 | 0.17 | 0.84 | 0.991 | F 45% |
| 7 | 1.86 to 2.38 | 0.26 | 0.64 | 0.990 | F 48% |
| 8 | 2.04 to 2.44 | 0.25 | 0.57 | 0.989 | F 49% |
| 9 | 2.11 to 2.53 | 0.34 | 0.53 | 0.988 | F 52% |
| 10 | 2.22 to 2.59 | 0.66 | 0.62 | 0.987 | F 53% |
| 11 | 2.33 to 2.71 | 1.06 | 0.67 | 0.986 | F 57% |
| 12 | 2.41 to 2.78 | 0.90 | 0.70 | 0.985 | F 58% |
| 13 | 2.58 to 2.85 | 1.00 | 0.59 | 0.984 | F 58% |
| 14 | 2.68 to 2.94 | 1.01 | 0.70 | 0.983 | F 60% |
| 15 | 2.76 to 3.02 | 1.02 | 0.59 | 0.982 | F 61% |
| 16 | 2.85 to 3.14 | 1.00 | 0.65 | 0.981 | F 61% |
| 17 | 2.97 to 3.20 | 1.03 | 0.53 | 0.980 | F 62% |
| 18 | 3.03 to 3.31 | 1.04 | 0.46 | 0.979 | F 63% |
| 19 | 3.15 to 3.41 | 1.01 | 0.54 | 0.977 | F 62% |
| 20 | 3.22 to 3.54 | 0.86 | 0.45 | 0.976 | F 63% |
| 21 | 3.31 to 3.63 | 0.83 | 0.45 | 0.975 | F 64% |
| 22 | 3.42 to 3.77 | 0.87 | 0.41 | 0.973 | F 66% |
| 23 | 3.50 to 3.87 | 0.76 | 0.35 | 0.971 | F 66% |
| 24 | 3.60 to 3.95 | 0.73 | 0.35 | 0.970 | F 66% |
| 25 | 3.76 to 4.12 | 0.91 | 0.33 | 0.968 | F 65% |
| 26 | 3.84 to 4.26 | 0.96 | 0.28 | 0.966 | F 67% |
| 27 | 3.99 to 4.34 | 0.95 | 0.29 | 0.964 | F 68% |
| 28 | 4.13 to 4.44 | 0.96 | 0.28 | 0.962 | F 65% |
| 29 | 4.25 to 4.53 | 1.07 | 0.30 | 0.960 | F 66% |
| 30 | 4.35 to 4.65 | 1.03 | 0.28 | 0.958 | F 66% |
| 31 | 4.45 to 4.75 | 1.04 | 0.23 | 0.956 | F 65% |
| 32 | 4.55 to 4.82 | 1.01 | 0.27 | 0.954 | F 66% |
| 33 | 4.66 to 4.94 | 0.99 | 0.25 | 0.953 | F 65% |
| 34 | 4.76 to 5.01 | 0.99 | 0.32 | 0.950 | F 66% |
| 35 | 4.91 to 5.09 | 0.90 | 0.27 | 0.948 | F 64% |
| 36 | 5.04 to 5.23 | 0.86 | 0.21 | 0.945 | F 63% |
| 37 | 5.15 to 5.41 | 0.81 | 0.21 | 0.943 | F 66% |
| 38 | 5.23 to 5.53 | 0.81 | 0.20 | 0.940 | F 68% |
| 39 | 5.37 to 5.66 | 0.78 | 0.22 | 0.938 | F 65% |
| 40 | 5.49 to 5.75 | 0.70 | 0.19 | 0.935 | F 66% |
| 41 | 5.63 to 5.89 | 0.67 | 0.19 | 0.933 | F 68% |
| 42 | 5.73 to 5.95 | 0.47 | 0.20 | 0.930 | F 74% |
| 43 | 5.88 to 6.08 | 0.46 | 0.18 | 0.928 | F 75% |
| 44 | 5.98 to 6.17 | 0.63 | 0.14 | 0.925 | F 74% |
| 45 | 6.11 to 6.30 | 0.59 | 0.28 | 0.922 | F 71% |
| 46 | 6.24 to 6.46 | 0.63 | 0.20 | 0.918 | F 78% |
| 47 | 6.37 to 6.54 | 0.63 | 0.18 | 0.915 | F 81% |
| 48 | 6.47 to 6.68 | 0.54 | 0.19 | 0.912 | F 81% |
| 49 | 6.59 to 6.76 | 0.63 | 0.15 | 0.910 | F 82% |
| 50 | 6.68 to 6.91 | 0.74 | 0.16 | 0.907 | F 82% |
| 51 | 6.76 to 7.05 | 0.61 | 0.20 | 0.904 | F 83% |
| 52 | 6.90 to 7.18 | 0.51 | 0.16 | 0.901 | F 82% |
| 53 | 6.97 to 7.29 | 0.51 | 0.14 | 0.898 | F 82% |
| 54 | 7.09 to 7.35 | 0.64 | 0.19 | 0.896 | F 84% |
| 55 | 7.15 to 7.43 | 0.61 | 0.14 | 0.894 | F 83% |
| 56 | 7.26 to 7.54 | 0.59 | 0.12 | 0.890 | F 85% |
| 57 | 7.37 to 7.72 | 0.57 | 0.15 | 0.886 | F 87% |
| 58 | 7.46 to 7.88 | 0.61 | 0.12 | 0.882 | F 85% |
| 59 | 7.69 to 8.08 | 0.68 | 0.12 | 0.878 | F 85% |
| 60 | 7.79 to 8.19 | 0.65 | 0.10 | 0.874 | F 84% |
| 61 | 7.99 to 8.27 | 0.64 | 0.08 | 0.870 | F 86% |
| 62 | 8.05 to 8.41 | 0.61 | 0.11 | 0.867 | F 87% |
| 63 | 8.17 to 8.52 | 0.60 | 0.10 | 0.863 | F 86% |
| 64 | 8.21 to 8.62 | 0.57 | 0.12 | 0.860 | F 86% |
| 65 | 8.49 to 8.74 | 0.51 | 0.13 | 0.855 | F 86% |
| 66 | 8.69 to 8.90 | 0.57 | 0.13 | 0.850 | F 86% |
| 67 | 8.84 to 9.00 | 0.57 | 0.12 | 0.846 | F 86% |
| 68 | 8.94 to 9.14 | 0.66 | 0.10 | 0.842 | F 86% |
| 69 | 9.06 to 9.28 | 0.68 | 0.08 | 0.839 | F 84% |
| 70 | 9.22 to 9.44 | 0.68 | 0.12 | 0.834 | F 85% |
| 71 | 9.33 to 9.54 | 0.71 | 0.08 | 0.830 | F 84% |
| 72 | 9.47 to 9.68 | 0.67 | 0.07 | 0.826 | F 88% |
| 73 | 9.52 to 9.84 | 0.73 | 0.08 | 0.822 | F 89% |
| 74 | 9.63 to 9.88 | 0.75 | 0.07 | 0.819 | F 90% |
| 75 | 9.74 to 9.98 | 0.74 | 0.10 | 0.816 | F 89% |
| 76 | 9.88 to 10.11 | 0.65 | 0.08 | 0.812 | F 93% |
| 77 | 9.97 to 10.24 | 0.67 | 0.11 | 0.808 | F 93% |
| 78 | 10.18 to 10.40 | 0.55 | 0.05 | 0.802 | F 91% |
| 79 | 10.41 to 10.52 | 0.72 | 0.12 | 0.796 | F 92% |
| 80 | 10.65 to 10.78 | 0.65 | 0.04 | 0.787 | F 92% |
| 81 | 11.52 to 11.71 | 0.33 | 0.04 | 0.756 | F 98% |
| 82 | 11.72 to 11.97 | 0.31 | 0.09 | 0.747 | F 98% |
| 83 | 12.22 to 12.42 | 0.59 | 0.10 | 0.731 | F 98% |
| 84 | 12.38 to 12.59 | 0.59 | 0.11 | 0.724 | F 97% |
| 85 | 12.59 to 12.72 | 0.44 | 0.10 | 0.718 | F 96% |
| 86 | 12.69 to 12.87 | 0.50 | 0.10 | 0.714 | F 97% |
| 87 | 12.78 to 12.97 | 0.46 | 0.05 | 0.710 | F 97% |
| 88 | 12.95 to 13.05 | 0.41 | 0.04 | 0.706 | F 96% |
| 89 | 13.05 to 13.21 | 0.46 | 0.05 | 0.702 | F 96% |
| 90 | 13.21 to 13.35 | 0.44 | 0.07 | 0.696 | F 95% |
| 91 | 13.29 to 13.46 | 0.46 | 0.06 | 0.692 | F 95% |
| 92 | 13.36 to 13.58 | 0.51 | 0.05 | 0.687 | F 95% |
| 93 | 13.55 to 13.70 | 0.51 | 0.05 | 0.684 | F 95% |
| 94 | 13.64 to 13.85 | 0.56 | 0.08 | 0.679 | F 94% |
| 95 | 13.76 to 13.93 | 0.65 | 0.07 | 0.675 | F 94% |
| 96 | 13.87 to 14.04 | 0.71 | 0.08 | 0.670 | F 94% |
| 97 | 13.97 to 14.17 | 0.70 | 0.04 | 0.666 | F 94% |
| 98 | 14.09 to 14.34 | 0.67 | 0.05 | 0.660 | F 96% |
| 99 | 14.27 to 14.54 | 0.59 | 0.07 | 0.654 | F 96% |
| 100 | 14.54 to 14.67 | 0.50 | 0.02 | 0.647 | F 97% |
| 101 | 14.67 to 16.71 | 0.29 | 0.10 | 0.586 | F 94% |
| 102 | 16.25 to 17.11 | 0.33 | 0.07 | 0.570 | F 95% |
| 103 | 16.78 to 17.37 | 0.28 | 0.07 | 0.557 | F 94% |
| 104 | 17.08 to 17.52 | 0.26 | 0.05 | 0.548 | F 93% |
| 105 | 18.26 to 18.53 | 0.25 | 0.03 | 0.510 | F 99% |
| 106 | 18.37 to 18.67 | 0.25 | 0.02 | 0.505 | F 98% |
| 107 | 18.45 to 18.75 | 0.26 | 0.03 | 0.502 | F 98% |
| 108 | 18.61 to 19.01 | 0.29 | 0.03 | 0.495 | F 99% |

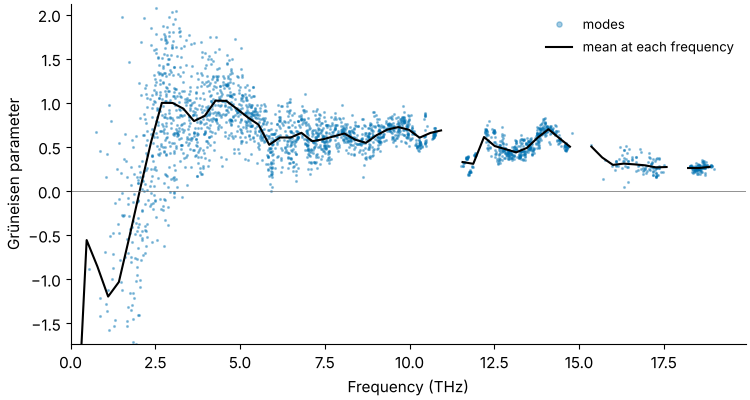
The volume Grüneisen parameters of 2,500 modes of S51 picked at random from the mesh, of which 28 lie outside the plot. A positive one softens as the crystal swells. Modes with a negative one hold 6.3% of the heat capacity at 300 K.

#### Expansion to first order

Warming at a fixed cell builds up a thermal pressure, positive in compression, whose slope with temperature is Σ c·γᵢ/V over the modes, where c is a mode's heat capacity. Letting the cell yield turns that into α = S·Σ c·γ/V. At 300 K, Cv = 2.5502 k per atom and V = 13.901 Å³ per atom, so Cv/V = 2.5328 MPa/K.

| Direction | γ, weighted by heat capacity | Thermal pressure's slope (MPa/K) | α (10⁻⁶/K) |
| --- | --- | --- | --- |
| xx | 0.600 | 1.519 | 27.10 |
| yy | 0.647 | 1.638 | 11.17 |
| zz | 0.538 | 1.362 | 9.29 |
| yz | −0.011 | −0.028 | −0.85 |
| xz | 0.088 | 0.222 | 8.57 |
| xy | −0.069 | −0.174 | 11.10 |

The first three add up to a volume coefficient of 47.6×10⁻⁶/K, and the shears are engineering strains. The tensor's principal values are 7.3, 10.7, 29.6×10⁻⁶/K. Zero-point motion alone swells the static cell by 0.95% in volume. The heat capacity at constant pressure adds T·V·α·C·α, which is 0.0218 k per atom at 300 K.

| T (K) | γ = αBV/Cv | α along a (10⁻⁶/K) | along b | along c | α volume | Volume over the static one (%) | Cp (J/(K mol of atoms)) |
| --- | --- | --- | --- | --- | --- | --- | --- |
| 30 | 0.146 | 0.93 | 0.81 | 0.03 | 1.05 | 0.944 | 1.872 |
| 40 | 0.370 | 3.42 | 1.79 | 0.72 | 4.56 | 0.947 | 3.196 |
| 50 | 0.483 | 6.08 | 2.90 | 1.59 | 8.50 | 0.954 | 4.565 |
| 75 | 0.586 | 11.93 | 5.60 | 3.87 | 17.77 | 0.987 | 7.857 |
| 100 | 0.610 | 16.28 | 7.82 | 5.91 | 25.28 | 1.041 | 10.758 |
| 125 | 0.612 | 19.42 | 9.58 | 7.57 | 31.09 | 1.112 | 13.201 |
| 150 | 0.607 | 21.67 | 10.94 | 8.88 | 35.54 | 1.195 | 15.210 |
| 200 | 0.596 | 24.51 | 12.84 | 10.69 | 41.58 | 1.390 | 18.158 |
| 250 | 0.587 | 26.11 | 14.00 | 11.81 | 45.24 | 1.607 | 20.090 |
| 300 | 0.581 | 27.09 | 14.75 | 12.53 | 47.56 | 1.840 | 21.384 |
| 350 | 0.577 | 27.72 | 15.25 | 13.00 | 49.10 | 2.082 | 22.282 |
| 400 | 0.574 | 28.15 | 15.60 | 13.33 | 50.17 | 2.330 | 22.926 |
| 450 | 0.571 | 28.45 | 15.85 | 13.57 | 50.94 | 2.583 | 23.406 |
| 500 | 0.570 | 28.67 | 16.03 | 13.75 | 51.50 | 2.839 | 23.773 |
| 600 | 0.567 | 28.96 | 16.28 | 13.98 | 52.26 | 3.358 | 24.297 |
| 700 | 0.566 | 29.14 | 16.43 | 14.13 | 52.73 | 3.883 | 24.655 |
| 800 | 0.565 | 29.26 | 16.53 | 14.23 | 53.04 | 4.412 | 24.920 |
| 900 | 0.564 | 29.34 | 16.60 | 14.30 | 53.26 | 4.944 | 25.128 |
| 1000 | 0.564 | 29.40 | 16.66 | 14.34 | 53.41 | 5.477 | 25.301 |

Under 30 K the mesh is too coarse for the few modes that count.

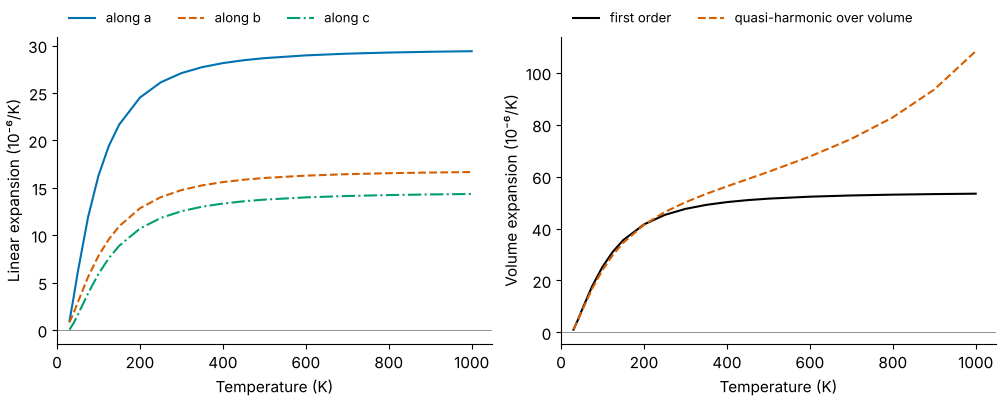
The coefficients of thermal expansion of S51, along the conventional cell's axes to first order (left) and of its volume (right). The quasi-harmonic curve ends where its least free energy leaves the volumes in the fit, or at 1,000 K.

#### The quasi-harmonic approximation over volume

At each of these volumes the cell's shape and the atoms were relaxed in the static potential, and the phonons were calculated again. Energies are in meV per atom, the static one being measured from the static minimum.

| Change (%) | Volume (Å³/atom) | Static energy | Static pressure (GPa) | Lowest mode (THz) | Mean (THz) | Phonons' free energy at 0 K | 300 K | 600 K | 900 K | In the fit |
| --- | --- | --- | --- | --- | --- | --- | --- | --- | --- | --- |
| −3.5 | 13.414 | 1.54 | 0.915 | 0.21i | 8.181 | 50.75 | 12.87 | −92.25 | −235.70 | no |
| −2.0 | 13.623 | 0.54 | 0.595 | 0.10 | 8.128 | 50.42 | 12.22 | −93.46 | −237.50 | no |
| −1.0 | 13.762 | 0.13 | 0.313 | 0.16 | 8.095 | 50.22 | 11.98 | −93.86 | −238.08 | yes |
| 0.0 | 13.901 | 0.00 | 0.000 | 0.16 | 8.053 | 49.96 | 11.46 | −94.82 | −239.49 | yes |
| 1.0 | 14.040 | 0.13 | −0.305 | 0.17 | 8.013 | 49.71 | 10.98 | −95.68 | −240.75 | yes |
| 2.0 | 14.179 | 0.53 | −0.600 | 0.18 | 7.973 | 49.46 | 10.49 | −96.59 | −242.09 | yes |
| 3.5 | 14.388 | 1.58 | −1.002 | 0.17 | 7.914 | 49.09 | 9.71 | −98.02 | −244.22 | yes |
| 5.0 | 14.596 | 3.11 | −1.343 | 0.17 | 7.863 | 48.78 | 9.06 | −99.21 | −245.97 | yes |
| 7.0 | 14.874 | 5.75 | −1.687 | 0.18 | 7.799 | 48.38 | 8.16 | −100.88 | −248.43 | yes |
| 9.5 | 15.222 | 9.77 | −2.013 | 0.20 | 7.724 | 47.92 | 6.84 | −103.40 | −252.17 | yes |

Modes that are imaginary or under 0.1 THz are left out of the sums, and take their entropy with them. So the fit uses the longest run of volumes round the static one in which a real lowest mode keeps a third of its frequency, the share that is left out changes by under 0.05%, the cell relaxed, and the results lie on smooth curves.

The static energy is fitted by a third-order Birch–Murnaghan curve, which gives the calculated pressures within 0.06 GPa, and the phonons' free energy by a parabola, which misses it at 300 K by at most 0.084 meV per atom. Their sum F is least at the equilibrium volume. There B = V·∂²F/∂V², α = (∂s/∂V)/B with s the entropy, and Cp = Cv + T·V·B·α².

| T (K) | Volume (Å³/atom) | B (GPa) | α volume (10⁻⁶/K) | The same to first order | Cp (J/(K mol of atoms)) |
| --- | --- | --- | --- | --- | --- |
| 0 | 14.0262 | 32.7 | 0.0 | 0.0 | 0.000 |
| 50 | 14.0273 | 32.5 | 8.1 | 8.5 | 4.608 |
| 75 | 14.0317 | 32.2 | 16.8 | 17.8 | 7.915 |
| 100 | 14.0390 | 31.9 | 24.0 | 25.3 | 10.822 |
| 125 | 14.0485 | 31.6 | 29.8 | 31.1 | 13.267 |
| 150 | 14.0598 | 31.3 | 34.5 | 35.5 | 15.275 |
| 200 | 14.0868 | 30.6 | 41.4 | 41.6 | 18.219 |
| 250 | 14.1178 | 29.8 | 46.3 | 45.2 | 20.148 |
| 300 | 14.1517 | 29.1 | 50.1 | 47.6 | 21.442 |
| 350 | 14.1886 | 28.2 | 53.3 | 49.1 | 22.344 |
| 400 | 14.2273 | 27.4 | 56.2 | 50.2 | 22.998 |
| 450 | 14.2685 | 26.6 | 59.0 | 50.9 | 23.491 |
| 500 | 14.3116 | 25.7 | 61.8 | 51.5 | 23.879 |
| 600 | 14.4046 | 23.9 | 67.7 | 52.3 | 24.462 |
| 700 | 14.5071 | 22.0 | 74.5 | 52.7 | 24.910 |
| 800 | 14.6214 | 20.0 | 82.8 | 53.0 | 25.310 |
| 900 | 14.7505 | 17.9 | 93.5 | 53.3 | 25.719 |
| 1000 | 14.8994 | 15.6 | 108.3 | 53.4 | 26.198 |

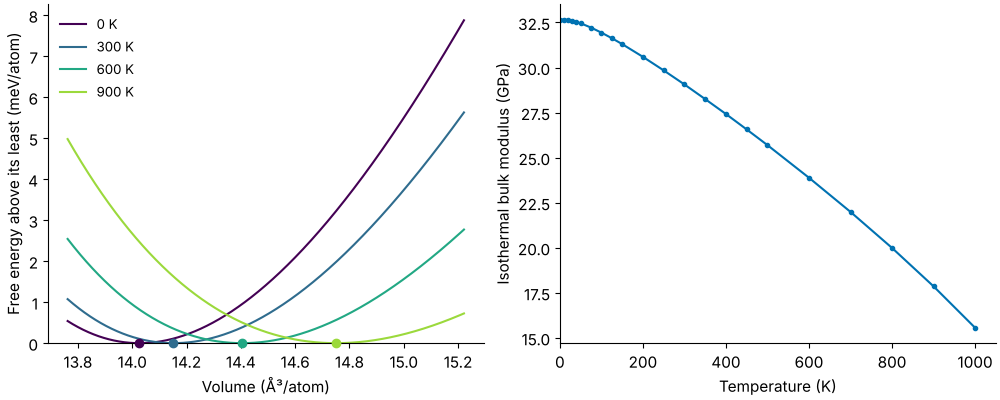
The fitted quasi-harmonic free energy of S51 against volume, each curve measured from its own lowest value, with a dot on each minimum that lies inside the range (left). The bulk modulus is the curvature at the minimum (right).

#### Error bars

The first-order calculation was repeated with a supercell of 1260 atoms, a mesh of 10×4×4 and strains of ±1.0%. Its lowest mode is 0.28 THz. At 300 K the two runs give the following.

| Run | α along a (10⁻⁶/K) | along b | along c | α volume | γ = αBV/Cv | Static B (GPa) | Cp (J/(K mol of atoms)) | Entropy (J/(K mol of atoms)) |
| --- | --- | --- | --- | --- | --- | --- | --- | --- |
| Main | 27.09 | 14.75 | 12.53 | 47.56 | 0.58 | 30.94 | 21.38 | 25.53 |
| Repeated | 20.91 | 15.96 | 12.04 | 43.62 | 0.53 | 30.83 | 21.36 | 25.54 |

The fit over volume was repeated without an outer volume.

| Fit | B (GPa) | α volume (10⁻⁶/K) |
| --- | --- | --- |
| All volumes | 29.06 | 50.12 |
| Without the smallest | 29.65 | 47.89 |
| Without the largest | 29.92 | 49.55 |

The potential was tested against r²SCAN+rVV10 in a cell of 36 atoms of S51, at rest and with every atom moved at random by about 0.06 Å along each axis, one way and then the opposite way. The part of the forces that changes sign is harmonic, and the part that keeps its sign is anharmonic.

| Part | DFT's rms force (eV/Å) | The potential's over DFT's, by least squares | Rms miss |
| --- | --- | --- | --- |
| Harmonic | 1.0097 | 0.97 | 5% |
| Anharmonic | 0.3145 | 0.93 | 7% |

Scaling each set of constants to match DFT gives a further row. The expansion goes as the cubic constants over the square of the harmonic ones, γ as their plain ratio, B as the harmonic ones, and the entropy as −1.5R times their logarithm.

| Value | Source | Arithmetic | Change |
| --- | --- | --- | --- |
| Volume expansion, first order (10⁻⁶/K) | supercell, mesh and strain | 43.62 − 47.56 | −3.94 |
| Volume expansion, first order (10⁻⁶/K) | the two theories | 50.12 − 47.56 | 2.56 |
| Volume expansion, first order (10⁻⁶/K) | the potential against DFT | 47.56 × (0.97²/0.93 − 1) | 0.56 |
| Volume expansion, quasi-harmonic over volume (10⁻⁶/K) | the two theories | 47.56 − 50.12 | −2.56 |
| Volume expansion, quasi-harmonic over volume (10⁻⁶/K) | the fit's range | 47.89 − 50.12 | −2.23 |
| Volume expansion, quasi-harmonic over volume (10⁻⁶/K) | the potential against DFT | 50.12 × (0.97²/0.93 − 1) | 0.59 |
| Grüneisen parameter, αBV/Cv | supercell, mesh and strain | 0.53 − 0.58 | −0.05 |
| Grüneisen parameter, αBV/Cv | the two theories | 2.56 × 0.0122, which is BV/Cv in 10⁶ K | 0.03 |
| Grüneisen parameter, αBV/Cv | the potential against DFT | 0.58 × (0.97/0.93 − 1) | 0.02 |
| Cp (J/(K mol of atoms)) | supercell, mesh and strain | 21.36 − 21.38 | −0.02 |
| Cp (J/(K mol of atoms)) | the expansion's bar | 2 × 4.73/47.56 × 0.18, which is Cp − Cv | 0.04 |
| Vibrational entropy (J/(K mol of atoms)) | supercell, mesh and strain | 25.54 − 25.53 | 0.01 |
| Vibrational entropy (J/(K mol of atoms)) | the potential against DFT | 1.5R × ln 0.97 | −0.38 |
| Static bulk modulus (GPa) | supercell, mesh and strain | 30.83 − 30.94 | −0.11 |
| Static bulk modulus (GPa) | the potential against DFT | 30.94 × (1/0.97 − 1) | 0.96 |
| Bulk modulus, quasi-harmonic over volume (GPa) | the fit's range | 29.92 − 29.06 | 0.86 |
| Bulk modulus, quasi-harmonic over volume (GPa) | the potential against DFT | 29.06 × (1/0.97 − 1) | 0.90 |

A value's bar is the root of the sum of the squares of its changes, and at least one in the last place that is printed.

### The polymorph's values

| At 300 K | Value | Error bar | The bar covers |
| --- | --- | --- | --- |
| Volume expansion, first order (10⁻⁶/K) | 47.6 | ±4.7 | supercell, mesh and strain; the two theories; the potential against DFT |
| Volume expansion, quasi-harmonic over volume (10⁻⁶/K) | 50.1 | ±3.4 | the two theories; the fit's range; the potential against DFT |
| Grüneisen parameter, αBV/Cv | 0.58 | ±0.06 | supercell, mesh and strain; the two theories; the potential against DFT |
| Cp (J/(K mol of atoms)) | 21.38 | ±0.04 | supercell, mesh and strain; the expansion's bar |
| Vibrational entropy (J/(K mol of atoms)) | 25.53 | ±0.38 | supercell, mesh and strain; the potential against DFT |
| Static bulk modulus (GPa) | 30.9 | ±1.0 | supercell, mesh and strain; the potential against DFT |
| Bulk modulus, quasi-harmonic over volume (GPa) | 29.1 | ±1.2 | the fit's range; the potential against DFT |
| Cp (J/(g K)) | 0.417 | ±0.001 | supercell, mesh and strain; the expansion's bar |
| Debye temperature of the hot limit, from the mean square frequency (K) | 575 | not calculated | nothing |

The linear expansion of S51 at 300 K, to first order and in 10⁻⁶/K, is:

| Run | Along a | Along b | Along c | Least principal value | Middle | Greatest |
| --- | --- | --- | --- | --- | --- | --- |
| Main | 27.1 | 14.8 | 12.5 | 7.3 | 10.7 | 29.6 |
| Repeated with other settings | 20.9 | 16.0 | 12.0 | 6.9 | 12.8 | 23.9 |

No bar covers anharmonicity beyond the quasi-harmonic level or the functional's error. The test against DFT enters only as overall ratios of the forces in a fixed cell, and strains nothing, so the potential's error can be far over these bars, most of all in the bulk modulus. For these phonons DFT's structure of S51 was relaxed afresh in the learned potential, which changed it by 9.2% in volume and up to 0.75 Å in an atom's place. The phonons are those of the result, which can differ from the search's structure too. No separate long-range electric term is added to the phonons, so the splitting of longitudinal from transverse optical modes is missing at Γ and rough near it. Values above room temperature assume that the phase survives.

## Thermal conductivity of the lattice of polymorph S51

The phonons here are calculated in the learned interatomic potential that was used for the structure search.

Phonons carry heat in two ways. Each mode travels as a particle until it is scattered, which gives κ = Σ c·v·v·τ/V from its heat capacity c, group velocity v and lifetime τ. Where branches lie closer together than their widths, heat also passes between them like a wave. That second part, the coherence, comes from the terms of the Green–Kubo formula that join two different branches at one wave vector, each weighted by a Lorentzian of their difference in frequency with the sum of their widths. It is negligible in simple crystals, but its share grows with temperature, and it can dominate in large or soft cells. Both need the modes' widths, and so the cubic part of the energy.

### Polymorph S51

The structure (36 atoms in the primitive cell) is at rest in the potential, and its harmonic constants come from a supercell of 2916 atoms.

#### How anharmonic it is

Six supercells were drawn at each temperature from the harmonic phonons' own distribution of displacements, with zero-point motion and without modes under 0.3 THz. The measure is the rms of the force that the harmonic constants miss, over the rms of the whole force. The test's supercell is smaller than the phonons', and has harmonic constants of its own. Perturbation theory is taken here to be rough where that passes 0.4.

| T (K) | All atoms | F | Pr | Tb | Hf |
| --- | --- | --- | --- | --- | --- |
| 100 | 0.183 | 0.167 | 0.203 | 0.207 | 0.202 |
| 300 | 0.251 | 0.237 | 0.279 | 0.268 | 0.265 |
| 600 | 0.355 | 0.358 | 0.366 | 0.350 | 0.348 |

#### Third-order force constants

Each atom of the primitive cell was moved by ±0.03 Å along each axis, together with each atom within 5.41 Å of it, in a supercell of 108 atoms. That took 63,144 supercells. From the force F on a third atom, Φ = −[F(+,+) − F(+,−) − F(−,+) + F(−,−)]/(4h²), where h is the step. The constants were kept for the 45,228 ordered sets of three atoms, the first in the primitive cell, that all lie within that range of one another. They should not depend on the order of the three, and averaging over the orders changed them by 0.49%. They should also sum to zero over any one atom, since moving the whole crystal costs nothing. The cut-off breaks that rule slightly, and restoring it changed them by 1.39%.

#### Widths

A mode decays into two others, or merges with one, at a rate given by the golden rule, and its width is that rate over 2π. The sum runs over a mesh of 144 wave vectors, of which 74 are distinct, with tetrahedra for the conservation of energy. Natural isotopes add a width that doesn't depend on temperature. Widths here are full widths in THz, and a lifetime is τ = 1/(2π × width). These are the optical modes at Γ. The rule fails for a mode that is wider than its frequency, and overstates the isotopes' width in a flat branch. No separate long-range electric term is added to the phonons, so the splitting of longitudinal from transverse optical modes is missing at Γ and rough near it.

| Mode | THz | Width at 100 K | 300 K | 600 K | From isotopes | Lifetime at 300 K (ps) |
| --- | --- | --- | --- | --- | --- | --- |
| 4 | 1.34 | 0.0311 | 0.1134 | 0.2323 | 0.0000 | 1.40 |
| 5 | 1.74 | 0.0288 | 0.1096 | 0.2258 | 0.0000 | 1.45 |
| 6 | 1.82 | 0.0205 | 0.0782 | 0.1611 | 0.0000 | 2.03 |
| 7 | 1.98 | 0.0289 | 0.1126 | 0.2324 | 0.0000 | 1.41 |
| 8 | 2.14 | 0.0297 | 0.1131 | 0.2327 | 0.0000 | 1.41 |
| 9 | 2.14 | 0.0227 | 0.0868 | 0.1792 | 0.0000 | 1.83 |
| 10 | 2.41 | 0.0331 | 0.1282 | 0.2645 | 0.0000 | 1.24 |
| 11 | 2.52 | 0.0307 | 0.1199 | 0.2477 | 0.0000 | 1.33 |
| 12 | 2.58 | 0.0185 | 0.0725 | 0.1504 | 0.0000 | 2.19 |
| 13 | 2.62 | 0.0324 | 0.1257 | 0.2595 | 0.0000 | 1.27 |
| 14 | 2.79 | 0.0280 | 0.1120 | 0.2331 | 0.0000 | 1.42 |
| 15 | 2.80 | 0.0378 | 0.1414 | 0.2915 | 0.0000 | 1.13 |
| 16 | 2.94 | 0.0410 | 0.1576 | 0.3250 | 0.0000 | 1.01 |
| 17 | 3.01 | 0.0295 | 0.1146 | 0.2372 | 0.0000 | 1.39 |
| 18 | 3.12 | 0.0339 | 0.1293 | 0.2676 | 0.0000 | 1.23 |
| 19 | 3.21 | 0.0438 | 0.1681 | 0.3470 | 0.0000 | 0.947 |
| 20 | 3.32 | 0.0364 | 0.1362 | 0.2818 | 0.0000 | 1.17 |
| 21 | 3.40 | 0.0433 | 0.1633 | 0.3378 | 0.0000 | 0.975 |
| 22 | 3.49 | 0.0398 | 0.1518 | 0.3157 | 0.0000 | 1.05 |
| 23 | 3.56 | 0.0367 | 0.1400 | 0.2902 | 0.0000 | 1.14 |
| 24 | 3.80 | 0.0492 | 0.1819 | 0.3773 | 0.0000 | 0.875 |
| 25 | 3.86 | 0.0562 | 0.1964 | 0.4034 | 0.0000 | 0.810 |
| 26 | 4.04 | 0.0447 | 0.1700 | 0.3577 | 0.0000 | 0.936 |
| 27 | 4.06 | 0.0583 | 0.2035 | 0.4193 | 0.0000 | 0.782 |
| 28 | 4.16 | 0.0473 | 0.1776 | 0.3705 | 0.0000 | 0.896 |
| 29 | 4.28 | 0.0586 | 0.2106 | 0.4363 | 0.0000 | 0.755 |
| 30 | 4.38 | 0.0588 | 0.2061 | 0.4240 | 0.0000 | 0.772 |
| 31 | 4.42 | 0.0490 | 0.1845 | 0.3870 | 0.0000 | 0.862 |
| 32 | 4.55 | 0.0546 | 0.2048 | 0.4280 | 0.0000 | 0.777 |
| 33 | 4.74 | 0.0793 | 0.2679 | 0.5496 | 0.0000 | 0.594 |
| 34 | 4.81 | 0.0944 | 0.3077 | 0.6295 | 0.0000 | 0.517 |
| 35 | 5.02 | 0.0726 | 0.2430 | 0.4998 | 0.0001 | 0.655 |
| 36 | 5.23 | 0.1065 | 0.3347 | 0.6812 | 0.0000 | 0.475 |
| 37 | 5.29 | 0.0779 | 0.2619 | 0.5383 | 0.0000 | 0.608 |
| 38 | 5.34 | 0.0810 | 0.2789 | 0.5761 | 0.0000 | 0.571 |
| 39 | 5.58 | 0.0689 | 0.2231 | 0.4571 | 0.0001 | 0.713 |
| 40 | 5.65 | 0.0724 | 0.2454 | 0.5060 | 0.0001 | 0.648 |
| 41 | 5.74 | 0.0732 | 0.2548 | 0.5285 | 0.0000 | 0.625 |
| 42 | 5.83 | 0.0843 | 0.2708 | 0.5531 | 0.0000 | 0.588 |
| 43 | 5.89 | 0.0713 | 0.2324 | 0.4750 | 0.0000 | 0.685 |
| 44 | 6.04 | 0.0911 | 0.2932 | 0.5990 | 0.0000 | 0.543 |
| 45 | 6.16 | 0.0683 | 0.2269 | 0.4669 | 0.0000 | 0.701 |
| 46 | 6.36 | 0.0702 | 0.2361 | 0.4848 | 0.0002 | 0.674 |
| 47 | 6.40 | 0.0653 | 0.2241 | 0.4640 | 0.0001 | 0.710 |
| 48 | 6.45 | 0.0897 | 0.2826 | 0.5757 | 0.0000 | 0.563 |
| 49 | 6.67 | 0.0781 | 0.2498 | 0.5098 | 0.0001 | 0.637 |
| 50 | 6.70 | 0.0787 | 0.2549 | 0.5218 | 0.0000 | 0.624 |
| 51 | 6.92 | 0.0668 | 0.2216 | 0.4554 | 0.0001 | 0.718 |
| 52 | 6.98 | 0.0888 | 0.2756 | 0.5605 | 0.0002 | 0.577 |
| 53 | 7.03 | 0.0896 | 0.2700 | 0.5463 | 0.0001 | 0.589 |
| 54 | 7.12 | 0.0889 | 0.2833 | 0.5783 | 0.0002 | 0.561 |
| 55 | 7.13 | 0.0999 | 0.3093 | 0.6276 | 0.0000 | 0.515 |
| 56 | 7.28 | 0.0851 | 0.2605 | 0.5282 | 0.0001 | 0.611 |
| 57 | 7.40 | 0.0717 | 0.2258 | 0.4599 | 0.0000 | 0.705 |
| 58 | 7.45 | 0.0747 | 0.2302 | 0.4674 | 0.0000 | 0.691 |
| 59 | 7.75 | 0.0855 | 0.2651 | 0.5404 | 0.0001 | 0.600 |
| 60 | 7.81 | 0.1015 | 0.3225 | 0.6586 | 0.0000 | 0.494 |
| 61 | 7.98 | 0.0845 | 0.2709 | 0.5549 | 0.0001 | 0.587 |
| 62 | 8.04 | 0.0923 | 0.2828 | 0.5744 | 0.0000 | 0.563 |
| 63 | 8.17 | 0.1030 | 0.3030 | 0.6119 | 0.0000 | 0.525 |
| 64 | 8.18 | 0.0962 | 0.3035 | 0.6201 | 0.0001 | 0.524 |
| 65 | 8.57 | 0.0937 | 0.3013 | 0.6181 | 0.0000 | 0.528 |
| 66 | 8.79 | 0.0905 | 0.2755 | 0.5611 | 0.0001 | 0.578 |
| 67 | 8.89 | 0.1030 | 0.3016 | 0.6095 | 0.0000 | 0.528 |
| 68 | 8.98 | 0.0943 | 0.2845 | 0.5785 | 0.0000 | 0.559 |
| 69 | 9.21 | 0.0990 | 0.2941 | 0.5964 | 0.0000 | 0.541 |
| 70 | 9.25 | 0.1122 | 0.3259 | 0.6583 | 0.0001 | 0.488 |
| 71 | 9.43 | 0.0985 | 0.2782 | 0.5603 | 0.0001 | 0.572 |
| 72 | 9.62 | 0.0998 | 0.2868 | 0.5773 | 0.0001 | 0.555 |
| 73 | 9.70 | 0.0796 | 0.2331 | 0.4718 | 0.0000 | 0.683 |
| 74 | 9.86 | 0.0922 | 0.2605 | 0.5235 | 0.0000 | 0.611 |
| 75 | 9.93 | 0.1107 | 0.2996 | 0.5985 | 0.0000 | 0.531 |
| 76 | 10.02 | 0.1132 | 0.3159 | 0.6344 | 0.0000 | 0.504 |
| 77 | 10.18 | 0.1044 | 0.3004 | 0.6066 | 0.0000 | 0.530 |
| 78 | 10.28 | 0.1017 | 0.2793 | 0.5588 | 0.0000 | 0.570 |
| 79 | 10.44 | 0.1375 | 0.3765 | 0.7526 | 0.0001 | 0.423 |
| 80 | 10.68 | 0.1229 | 0.3415 | 0.6837 | 0.0001 | 0.466 |
| 81 | 11.57 | 0.1666 | 0.4246 | 0.8394 | 0.0000 | 0.375 |
| 82 | 11.72 | 0.1819 | 0.4698 | 0.9318 | 0.0000 | 0.339 |
| 83 | 12.22 | 0.1854 | 0.4870 | 0.9702 | 0.0000 | 0.327 |
| 84 | 12.49 | 0.1585 | 0.4086 | 0.8133 | 0.0000 | 0.390 |
| 85 | 12.67 | 0.1628 | 0.3946 | 0.7758 | 0.0001 | 0.403 |
| 86 | 12.68 | 0.1612 | 0.4091 | 0.8135 | 0.0001 | 0.389 |
| 87 | 12.81 | 0.1507 | 0.3520 | 0.6861 | 0.0001 | 0.452 |
| 88 | 12.99 | 0.1361 | 0.3453 | 0.6878 | 0.0000 | 0.461 |
| 89 | 13.08 | 0.1576 | 0.3860 | 0.7642 | 0.0000 | 0.412 |
| 90 | 13.21 | 0.1487 | 0.3661 | 0.7242 | 0.0000 | 0.435 |
| 91 | 13.34 | 0.1449 | 0.3618 | 0.7176 | 0.0001 | 0.440 |
| 92 | 13.34 | 0.1569 | 0.3793 | 0.7483 | 0.0000 | 0.420 |
| 93 | 13.57 | 0.1396 | 0.3297 | 0.6460 | 0.0001 | 0.483 |
| 94 | 13.65 | 0.1831 | 0.4271 | 0.8356 | 0.0000 | 0.373 |
| 95 | 13.85 | 0.1344 | 0.3414 | 0.6792 | 0.0002 | 0.466 |
| 96 | 13.90 | 0.1538 | 0.3964 | 0.7914 | 0.0000 | 0.401 |
| 97 | 14.02 | 0.1376 | 0.3698 | 0.7435 | 0.0000 | 0.430 |
| 98 | 14.07 | 0.1594 | 0.4033 | 0.8018 | 0.0001 | 0.394 |
| 99 | 14.34 | 0.1731 | 0.4195 | 0.8268 | 0.0000 | 0.379 |
| 100 | 14.56 | 0.1791 | 0.4349 | 0.8568 | 0.0000 | 0.366 |
| 101 | 14.65 | 0.1721 | 0.4427 | 0.8814 | 0.0000 | 0.360 |
| 102 | 16.63 | 0.2931 | 0.5940 | 1.1199 | 0.0000 | 0.268 |
| 103 | 17.40 | 0.3651 | 0.6881 | 1.2748 | 0.0000 | 0.231 |
| 104 | 17.47 | 0.3081 | 0.5814 | 1.0773 | 0.0000 | 0.274 |
| 105 | 18.33 | 0.3525 | 0.6340 | 1.1609 | 0.0000 | 0.251 |
| 106 | 18.68 | 0.4029 | 0.7084 | 1.2898 | 0.0000 | 0.225 |
| 107 | 18.72 | 0.3687 | 0.6552 | 1.1954 | 0.0000 | 0.243 |
| 108 | 19.02 | 0.4457 | 0.7721 | 1.4004 | 0.0000 | 0.206 |

Over the whole mesh at 300 K, with the branches numbered by frequency and the means weighted by heat capacity:

| Branch | Mean THz | Heat capacity (kJ/(m³ K)) | Mean speed (km/s) | Mean width (THz) | Particle conductivity (mW/(m K)) |
| --- | --- | --- | --- | --- | --- |
| 1 | 1.04 | 27.3 | 1.591 | 0.0565 | 198.0 |
| 2 | 1.32 | 27.3 | 1.456 | 0.0502 | 160.0 |
| 3 | 1.53 | 27.3 | 1.429 | 0.0591 | 106.9 |
| 4 | 1.73 | 27.4 | 0.888 | 0.0770 | 20.6 |
| 5 | 1.89 | 27.4 | 0.865 | 0.0771 | 18.4 |
| 6 | 2.04 | 27.3 | 0.769 | 0.0808 | 14.1 |
| 7 | 2.16 | 27.3 | 0.652 | 0.0840 | 10.0 |
| 8 | 2.26 | 27.3 | 0.580 | 0.0871 | 7.0 |
| 9 | 2.36 | 27.3 | 0.536 | 0.0913 | 5.5 |
| 10 | 2.45 | 27.2 | 0.582 | 0.0957 | 7.0 |
| 11 | 2.57 | 27.2 | 0.503 | 0.1065 | 4.9 |
| 12 | 2.65 | 27.2 | 0.484 | 0.1093 | 4.0 |
| 13 | 2.73 | 27.2 | 0.421 | 0.1134 | 2.9 |
| 14 | 2.82 | 27.1 | 0.465 | 0.1170 | 3.4 |
| 15 | 2.90 | 27.1 | 0.488 | 0.1223 | 3.5 |
| 16 | 3.00 | 27.1 | 0.423 | 0.1221 | 2.6 |
| 17 | 3.09 | 27.0 | 0.443 | 0.1272 | 2.7 |
| 18 | 3.18 | 27.0 | 0.431 | 0.1303 | 2.5 |
| 19 | 3.27 | 27.0 | 0.411 | 0.1377 | 2.2 |
| 20 | 3.37 | 26.9 | 0.450 | 0.1385 | 2.4 |
| 21 | 3.48 | 26.9 | 0.478 | 0.1422 | 2.8 |
| 22 | 3.59 | 26.8 | 0.434 | 0.1496 | 2.2 |
| 23 | 3.69 | 26.8 | 0.493 | 0.1507 | 2.7 |
| 24 | 3.79 | 26.8 | 0.477 | 0.1623 | 2.7 |
| 25 | 3.93 | 26.7 | 0.456 | 0.1718 | 2.1 |
| 26 | 4.05 | 26.6 | 0.513 | 0.1852 | 2.4 |
| 27 | 4.16 | 26.6 | 0.477 | 0.1908 | 2.1 |
| 28 | 4.27 | 26.5 | 0.425 | 0.1892 | 1.6 |
| 29 | 4.37 | 26.5 | 0.417 | 0.1984 | 1.6 |
| 30 | 4.48 | 26.4 | 0.410 | 0.2075 | 1.5 |
| 31 | 4.58 | 26.4 | 0.398 | 0.2107 | 1.3 |
| 32 | 4.69 | 26.3 | 0.439 | 0.2200 | 1.5 |
| 33 | 4.78 | 26.3 | 0.414 | 0.2223 | 1.3 |
| 34 | 4.90 | 26.2 | 0.473 | 0.2331 | 1.6 |
| 35 | 5.02 | 26.2 | 0.367 | 0.2407 | 0.9 |
| 36 | 5.15 | 26.1 | 0.382 | 0.2468 | 1.1 |
| 37 | 5.28 | 26.0 | 0.356 | 0.2429 | 0.9 |
| 38 | 5.39 | 25.9 | 0.457 | 0.2508 | 1.4 |
| 39 | 5.50 | 25.9 | 0.425 | 0.2489 | 1.2 |
| 40 | 5.61 | 25.8 | 0.402 | 0.2471 | 1.1 |
| 41 | 5.74 | 25.7 | 0.398 | 0.2590 | 1.1 |
| 42 | 5.86 | 25.7 | 0.317 | 0.2632 | 0.7 |
| 43 | 5.95 | 25.6 | 0.304 | 0.2620 | 0.6 |
| 44 | 6.07 | 25.5 | 0.365 | 0.2899 | 0.7 |
| 45 | 6.19 | 25.4 | 0.298 | 0.2935 | 0.5 |
| 46 | 6.37 | 25.3 | 0.317 | 0.2753 | 0.5 |
| 47 | 6.46 | 25.3 | 0.224 | 0.2846 | 0.3 |
| 48 | 6.59 | 25.2 | 0.334 | 0.2555 | 0.8 |
| 49 | 6.69 | 25.1 | 0.277 | 0.2637 | 0.5 |
| 50 | 6.80 | 25.0 | 0.303 | 0.2788 | 0.6 |
| 51 | 6.93 | 24.9 | 0.315 | 0.2562 | 0.7 |
| 52 | 7.02 | 24.9 | 0.330 | 0.2478 | 0.7 |
| 53 | 7.13 | 24.8 | 0.376 | 0.2541 | 1.0 |
| 54 | 7.22 | 24.7 | 0.344 | 0.2548 | 0.8 |
| 55 | 7.31 | 24.7 | 0.338 | 0.2633 | 0.7 |
| 56 | 7.43 | 24.6 | 0.332 | 0.2381 | 0.7 |
| 57 | 7.56 | 24.5 | 0.437 | 0.2606 | 1.2 |
| 58 | 7.70 | 24.3 | 0.426 | 0.2663 | 1.4 |
| 59 | 7.88 | 24.2 | 0.409 | 0.2805 | 1.0 |
| 60 | 7.99 | 24.1 | 0.445 | 0.2776 | 1.1 |
| 61 | 8.13 | 24.0 | 0.337 | 0.2822 | 0.6 |
| 62 | 8.23 | 23.9 | 0.398 | 0.2754 | 0.9 |
| 63 | 8.36 | 23.8 | 0.434 | 0.2798 | 1.1 |
| 64 | 8.48 | 23.7 | 0.476 | 0.2763 | 1.4 |
| 65 | 8.64 | 23.6 | 0.378 | 0.2724 | 1.0 |
| 66 | 8.80 | 23.4 | 0.373 | 0.2839 | 0.7 |
| 67 | 8.92 | 23.3 | 0.318 | 0.2761 | 0.5 |
| 68 | 9.05 | 23.2 | 0.326 | 0.2788 | 0.6 |
| 69 | 9.15 | 23.1 | 0.325 | 0.2887 | 0.5 |
| 70 | 9.32 | 23.0 | 0.380 | 0.2923 | 0.7 |
| 71 | 9.43 | 22.9 | 0.341 | 0.2957 | 0.6 |
| 72 | 9.57 | 22.8 | 0.287 | 0.2830 | 0.4 |
| 73 | 9.67 | 22.7 | 0.354 | 0.2810 | 0.6 |
| 74 | 9.76 | 22.6 | 0.258 | 0.2785 | 0.3 |
| 75 | 9.86 | 22.5 | 0.247 | 0.2900 | 0.3 |
| 76 | 9.98 | 22.4 | 0.280 | 0.2900 | 0.4 |
| 77 | 10.11 | 22.3 | 0.331 | 0.2892 | 0.5 |
| 78 | 10.29 | 22.1 | 0.257 | 0.3342 | 0.3 |
| 79 | 10.46 | 22.0 | 0.152 | 0.3710 | 0.1 |
| 80 | 10.72 | 21.7 | 0.157 | 0.3709 | 0.1 |
| 81 | 11.62 | 20.9 | 0.193 | 0.4471 | 0.1 |
| 82 | 11.86 | 20.6 | 0.245 | 0.4659 | 0.2 |
| 83 | 12.30 | 20.2 | 0.244 | 0.4741 | 0.2 |
| 84 | 12.49 | 20.0 | 0.270 | 0.4023 | 0.2 |
| 85 | 12.66 | 19.8 | 0.193 | 0.3963 | 0.1 |
| 86 | 12.78 | 19.7 | 0.206 | 0.4023 | 0.1 |
| 87 | 12.89 | 19.6 | 0.223 | 0.3984 | 0.2 |
| 88 | 13.00 | 19.5 | 0.171 | 0.3636 | 0.1 |
| 89 | 13.12 | 19.4 | 0.211 | 0.3555 | 0.2 |
| 90 | 13.26 | 19.2 | 0.192 | 0.3380 | 0.1 |
| 91 | 13.37 | 19.1 | 0.243 | 0.3503 | 0.2 |
| 92 | 13.50 | 19.0 | 0.265 | 0.3592 | 0.3 |
| 93 | 13.61 | 18.9 | 0.206 | 0.3638 | 0.2 |
| 94 | 13.73 | 18.7 | 0.316 | 0.3795 | 0.4 |
| 95 | 13.83 | 18.6 | 0.302 | 0.3713 | 0.3 |
| 96 | 13.96 | 18.5 | 0.274 | 0.3819 | 0.3 |
| 97 | 14.08 | 18.4 | 0.335 | 0.3923 | 0.3 |
| 98 | 14.23 | 18.2 | 0.287 | 0.4117 | 0.3 |
| 99 | 14.41 | 18.0 | 0.358 | 0.4066 | 0.4 |
| 100 | 14.60 | 17.8 | 0.176 | 0.4018 | 0.1 |
| 101 | 16.24 | 16.2 | 1.708 | 0.6144 | 11.7 |
| 102 | 16.67 | 15.7 | 1.130 | 0.6364 | 2.0 |
| 103 | 17.06 | 15.4 | 0.792 | 0.6165 | 1.0 |
| 104 | 17.29 | 15.1 | 0.621 | 0.6185 | 0.6 |
| 105 | 18.37 | 14.1 | 0.299 | 0.6384 | 0.1 |
| 106 | 18.50 | 13.9 | 0.312 | 0.6233 | 0.1 |
| 107 | 18.60 | 13.8 | 0.313 | 0.6502 | 0.1 |
| 108 | 18.79 | 13.7 | 0.428 | 0.7666 | 0.2 |

The heat capacity comes to 2.53 MJ/(m³ K), and the last column to 0.660 W/(m K). The mean mode moves at 0.44 km/s and has a width of 0.26 THz, against a mean spacing between branches of 19.01/108 = 0.18 THz. Weighted by the particle conductivity, the median speed is 2.19 km/s, the median lifetime 4.7 ps and the median mean free path 12 nm.

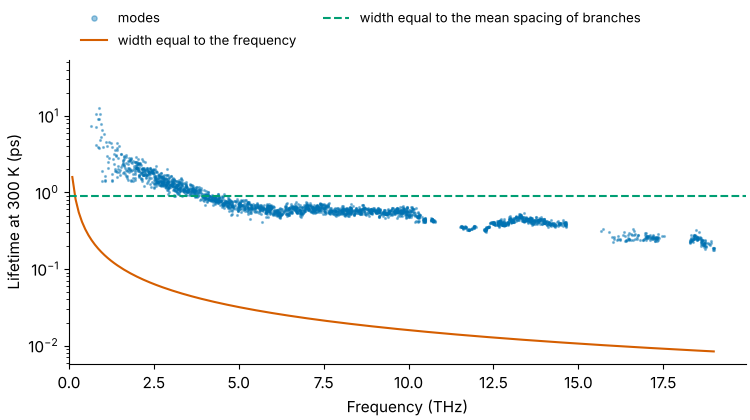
The lifetimes at 300 K of 2,500 modes of S51, picked at random from the mesh's distinct wave vectors. Modes below the dashed line overlap their neighbours, as do some above it where branches crowd. Below the solid line a mode would hardly oscillate, and none of those drawn lies there.

#### The conductivity

Conductivities are in W/(m K). x, y and z are the Cartesian axes in which the conventional cell's unit vectors are a = (1.000, −0.001, 0.000), b = (0.245, 0.970, 0.000), c = (0.234, 0.165, 0.958).

| T (K) | xx | yy | zz | yz | xz | xy | Mean as particles | Mean between branches | Mean in total | Width ÷ frequency, capped at 100%, mean by heat capacity |
| --- | --- | --- | --- | --- | --- | --- | --- | --- | --- | --- |
| 50 | 6.071 | 5.605 | 6.611 | −0.120 | −0.002 | −0.959 | 6.053 | 0.043 | 6.095 | 0.4% |
| 100 | 2.483 | 2.220 | 2.571 | −0.073 | 0.016 | −0.353 | 2.232 | 0.192 | 2.425 | 1.2% |
| 150 | 1.746 | 1.563 | 1.781 | −0.055 | 0.016 | −0.223 | 1.377 | 0.320 | 1.697 | 1.9% |
| 200 | 1.453 | 1.311 | 1.476 | −0.045 | 0.015 | −0.168 | 1.005 | 0.408 | 1.413 | 2.5% |
| 300 | 1.199 | 1.099 | 1.221 | −0.036 | 0.013 | −0.118 | 0.660 | 0.513 | 1.173 | 3.8% |
| 400 | 1.083 | 1.005 | 1.108 | −0.033 | 0.011 | −0.094 | 0.494 | 0.572 | 1.065 | 5.1% |
| 500 | 1.015 | 0.953 | 1.045 | −0.031 | 0.010 | −0.080 | 0.395 | 0.610 | 1.004 | 6.3% |
| 600 | 0.971 | 0.920 | 1.005 | −0.030 | 0.009 | −0.071 | 0.329 | 0.636 | 0.965 | 7.6% |
| 750 | 0.928 | 0.889 | 0.967 | −0.029 | 0.007 | −0.061 | 0.263 | 0.665 | 0.928 | 9.5% |
| 900 | 0.900 | 0.870 | 0.942 | −0.028 | 0.006 | −0.054 | 0.219 | 0.685 | 0.904 | 11.4% |

At 300 K the principal values are 1.02, 1.21 and 1.29, and the terms between branches give 44% of the mean. From 300 to 600 K the mean goes as T to the power −0.28, where particles with a classical heat capacity would give −1. The value at 50 K hangs on few modes, and is the least sure.

With the heat capacity C, the mean conductivity gives the diffusivity κ/C, which sets how fast a change of temperature spreads, and the effusivity √(κC), which sets how much heat a surface takes up.

| T (K) | κ (W/(m K)) | C (MJ/(m³ K)) | Diffusivity (mm²/s) | Effusivity (W √s/(m² K)) |
| --- | --- | --- | --- | --- |
| 100 | 2.42 | 1.28 | 1.89 | 1760 |
| 300 | 1.17 | 2.53 | 0.463 | 1720 |
| 600 | 0.965 | 2.85 | 0.339 | 1660 |

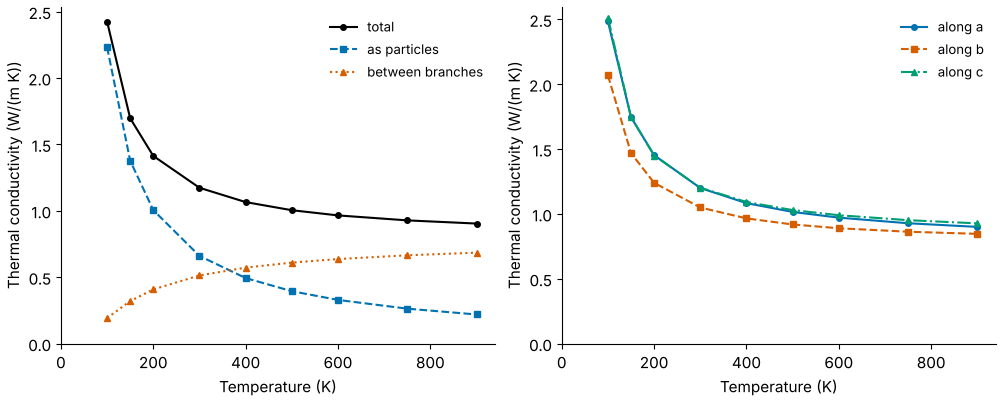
The lattice's thermal conductivity of S51, from the first run (on a mesh, with Lorentzian lines), as the mean over directions with its two parts (left), and in total along the conventional cell's axes (right).

#### Which phonons carry it

| Frequency (THz) | Particle conductivity at 300 K (mW/(m K)) |
| --- | --- |
| 0.00 to 0.95 | 286.8 |
| 0.95 to 1.90 | 210.8 |
| 1.90 to 2.85 | 64.8 |
| 2.85 to 3.80 | 25.6 |
| 3.80 to 4.75 | 15.4 |
| 4.75 to 5.71 | 9.6 |
| 5.71 to 6.66 | 5.1 |
| 6.66 to 7.61 | 7.0 |
| 7.61 to 8.56 | 7.2 |
| 8.56 to 9.51 | 4.6 |
| 9.51 to 10.46 | 2.9 |
| 10.46 to 11.41 | 0.1 |
| 11.41 to 12.36 | 0.4 |
| 12.36 to 13.31 | 1.1 |
| 13.31 to 14.26 | 2.1 |
| 14.26 to 15.21 | 0.5 |
| 15.21 to 16.16 | 9.0 |
| 16.16 to 17.12 | 5.5 |
| 17.12 to 18.07 | 0.9 |
| 18.07 to 19.02 | 0.6 |

| Mean free path up to (nm) | Share of the particle conductivity |
| --- | --- |
| 0.12 | 0.4% |
| 0.24 | 2.6% |
| 0.48 | 7.7% |
| 0.96 | 14.3% |
| 1.9 | 21.3% |
| 3.9 | 31.9% |
| 7.7 | 43.0% |
| 15 | 57.9% |
| 31 | 76.8% |
| 62 | 92.7% |

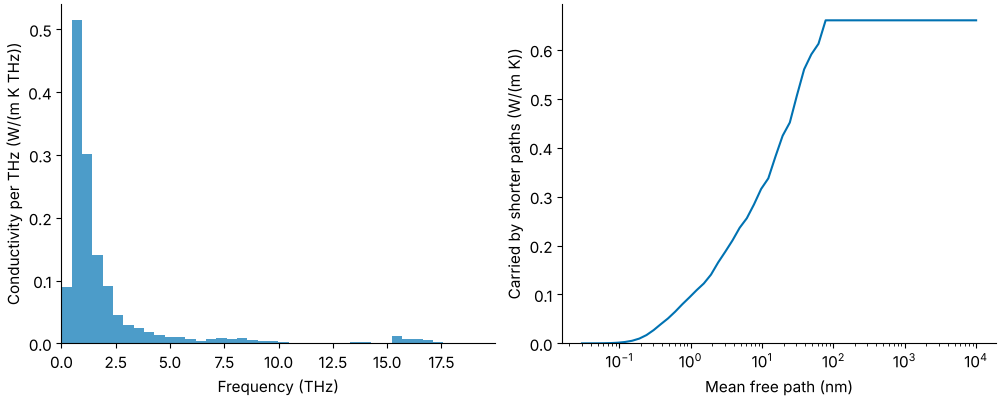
Which phonons of S51 carry the particle part of the conductivity at 300 K, by frequency (left) and accumulated over mean free path (right). Half of it comes from under 1.1 THz, and half from paths shorter than 12 nm.

Walls a distance L apart add a rate of about v/L to each mode. This is the mean conductivity with them, taking the terms between branches as unchanged, beside that of an isotopically pure crystal.

| T (K) | Large crystal | L = 10 nm | L = 30 nm | L = 100 nm | L = 1,000 nm | No isotopes |
| --- | --- | --- | --- | --- | --- | --- |
| 100 | 2.42 | 0.812 | 1.19 | 1.67 | 2.28 | 2.43 |
| 300 | 1.17 | 0.858 | 0.979 | 1.08 | 1.16 | 1.17 |
| 600 | 0.965 | 0.851 | 0.904 | 0.941 | 0.962 | 0.965 |

#### Convergence

At 300 K, as means over directions in W/(m K):

| Run | Wave vectors | Range of the constants (Å) | As particles | Between branches | Total |
| --- | --- | --- | --- | --- | --- |
| Main | 144 | 5.41 | 0.660 | 0.513 | 1.173 |
| Coarser mesh | 54 | 5.41 | 0.549 | 0.506 | 1.055 |
| Coarser mesh and shorter range | 54 | 4.43 | 0.505 | 0.512 | 1.017 |

The bar below also uses the test against r²SCAN+rVV10 that was made for the thermal expansion, in which the potential's harmonic forces were 0.97 times DFT's, and its anharmonic ones 0.93 times.

The runs' differences give an error bar on the mean at 300 K. Where the finer mesh gives more, what a mesh misses is taken to go as its spacing. The particle part goes as the harmonic constants to the power 3.5, over the square of the cubic ones, and the coherence roughly as the root of the harmonic ones. Scaling each set to match DFT's forces gives the last two rows.

| Source | Arithmetic | Change (W/(m K)) |
| --- | --- | --- |
| Mesh, carried on to an endless one | (1.173 − 1.055)/(∛(144/54) − 1) | 0.305 |
| Range of the constants | 1.017 − 1.055 | −0.038 |
| The potential against DFT, in the particle part | 0.660 × (0.93²/0.97^3.5 − 1) | −0.025 |
| The potential against DFT, in the coherence | 0.513 × (1/√0.97 − 1) | 0.008 |

The root of the sum of their squares is 0.308 W/(m K).

A finite mesh misses the longest sound waves, and relaxation times treat collisions that keep the crystal momentum as if they resisted the flow. Both tend to make the value too low, and leaving out four-phonon scattering and defects makes it too high.

### The polymorph's values

At 300 K the mean is 1.2 ± 0.3 W/(m K). That bar is the mean's alone, and covers the mesh and the range of the third-order constants, and the potential's difference from DFT. It doesn't cover the harmonic supercell's size, four-phonon scattering, the shift of frequencies with temperature or defects, which may matter more.

At 300 K S51 conducts 1.20, 1.05 and 1.20 W/(m K) along its conventional axes a, b and c. Half of its particle part comes from mean free paths under 12 nm, and grains of 30 nm would bring the mean down to 0.979 W/(m K).

In S51 a coarser mesh changes the value at 300 K by −10%, so it isn't converged to better than that. For these phonons DFT's structure of S51 was relaxed afresh in the learned potential, which changed it by 9.2% in volume and up to 0.75 Å in an atom's place. The phonons are those of the result, which can differ from the search's structure too. No separate long-range electric term is added to the phonons, so the splitting of longitudinal from transverse optical modes is missing at Γ and rough near it. The values are for a perfect crystal, and assume that the phase survives at each temperature.



## Inelastic neutron scattering of polymorph S51

The phonons here are calculated in the learned interatomic potential that was used for the structure search.

A neutron that creates a phonon loses that phonon's energy, so the scattering at each momentum transfer Q maps the spectrum. For one mode of angular frequency ω and eigenvector e, the strength is |Σ b·exp(−Q·U·Q/2)·(Q·e)/√m|²·(n + 1)·ħ/(2ω). Σ runs over the primitive cell's N atoms, b is the natural element's coherent scattering length in pymatgen's table, U the atom's mean square displacement, m its mass and n the mode's occupation. The dynamical matrix is taken at Q with the atoms' positions in its phases, so e already holds the phase factor through which the atoms interfere. S(Q, E) is the sum of the strengths in an energy bin, averaged over the directions of Q, and divided by N and by the bin's width. Modes under 0.1 THz are left out.

### Polymorph S51

The phonons are the learned potential's, from a supercell of 2916 atoms. In each of 40 shells of Q, 0.25 1/Å thick, 100 vectors were drawn at random. The table gives S(Q, E) in thousandths of fm² per meV and atom, averaged over ranges of Q in 1/Å. Empty rows are skipped. Below the optical modes the scattering comes from few of the vectors, and is the least sure. Warming fills the low modes, but its thermal factor also weakens every one-phonon line, so the warm spectrum can lie under the cold one at high energies.

| Energy (meV) | 20 K, Q 0 to 2 | 20 K, Q 2 to 4 | 20 K, Q 4 to 6 | 20 K, Q 6 to 8 | 20 K, Q 8 to 10 | 300 K, Q 2 to 10 |
| --- | --- | --- | --- | --- | --- | --- |
| 0.0 to 2.0 | 0.9 | 1.4 | 5.9 | 31.2 | 30.6 | 120.4 |
| 2.0 to 4.1 | 0.9 | 11.2 | 23.3 | 51.1 | 85.6 | 186.8 |
| 4.1 to 6.1 | 1.5 | 22.0 | 51.2 | 117.0 | 136.7 | 253.9 |
| 6.1 to 8.2 | 1.8 | 34.1 | 76.0 | 139.4 | 199.7 | 262.5 |
| 8.2 to 10.2 | 2.2 | 39.8 | 94.1 | 172.3 | 249.7 | 259.6 |
| 10.2 to 12.3 | 2.6 | 50.6 | 120.3 | 212.2 | 296.2 | 267.4 |
| 12.3 to 14.3 | 2.3 | 40.6 | 97.4 | 168.8 | 236.9 | 186.6 |
| 14.3 to 16.4 | 1.8 | 29.8 | 73.4 | 124.8 | 186.2 | 126.5 |
| 16.4 to 18.4 | 2.0 | 28.2 | 69.1 | 115.3 | 162.2 | 105.0 |
| 18.4 to 20.4 | 2.0 | 25.3 | 61.8 | 102.4 | 150.1 | 88.3 |
| 20.4 to 22.5 | 1.8 | 21.3 | 51.0 | 82.4 | 121.8 | 68.1 |
| 22.5 to 24.5 | 1.8 | 21.0 | 48.2 | 85.5 | 122.1 | 64.3 |
| 24.5 to 26.6 | 1.6 | 16.6 | 41.2 | 72.0 | 100.3 | 50.2 |
| 26.6 to 28.6 | 2.0 | 18.6 | 48.3 | 84.8 | 116.3 | 55.9 |
| 28.6 to 30.7 | 2.7 | 19.4 | 50.9 | 89.2 | 126.6 | 56.7 |
| 30.7 to 32.7 | 2.0 | 13.7 | 33.4 | 61.4 | 87.8 | 37.2 |
| 32.7 to 34.7 | 2.5 | 15.0 | 38.2 | 66.5 | 96.4 | 40.4 |
| 34.7 to 36.8 | 2.3 | 12.0 | 30.2 | 52.5 | 71.5 | 30.9 |
| 36.8 to 38.8 | 2.8 | 12.9 | 30.5 | 56.4 | 81.7 | 33.1 |
| 38.8 to 40.9 | 3.4 | 14.3 | 36.7 | 63.7 | 95.1 | 37.1 |
| 40.9 to 42.9 | 2.6 | 9.6 | 25.6 | 49.7 | 68.1 | 26.8 |
| 42.9 to 45.0 | 1.4 | 5.8 | 15.0 | 27.6 | 39.2 | 15.4 |
| 47.0 to 49.1 | 0.8 | 3.7 | 9.9 | 19.5 | 27.9 | 10.7 |
| 49.1 to 51.1 | 0.6 | 3.7 | 9.9 | 17.8 | 25.8 | 10.2 |
| 51.1 to 53.1 | 1.4 | 8.5 | 23.3 | 39.7 | 58.3 | 23.6 |
| 53.1 to 55.2 | 1.6 | 10.1 | 27.8 | 47.3 | 71.3 | 28.4 |
| 55.2 to 57.2 | 1.9 | 9.9 | 27.8 | 47.9 | 70.3 | 28.0 |
| 57.2 to 59.3 | 1.4 | 7.9 | 21.8 | 37.2 | 57.1 | 22.2 |
| 59.3 to 61.3 | 0.5 | 4.3 | 11.4 | 19.6 | 29.6 | 11.4 |
| 61.3 to 63.4 | 0.0 | 0.0 | 0.0 | 0.1 | 0.3 | 0.1 |
| 63.4 to 65.4 | 0.0 | 0.1 | 0.1 | 0.1 | 0.5 | 0.1 |
| 65.4 to 67.4 | 0.2 | 1.1 | 2.6 | 4.4 | 6.8 | 2.6 |
| 67.4 to 69.5 | 0.5 | 2.5 | 6.5 | 10.8 | 17.3 | 6.3 |
| 69.5 to 71.5 | 0.8 | 3.5 | 9.3 | 15.7 | 22.8 | 8.8 |
| 71.5 to 73.6 | 0.2 | 0.8 | 2.2 | 3.8 | 6.5 | 2.3 |
| 73.6 to 75.6 | 0.0 | 0.2 | 0.4 | 0.7 | 0.7 | 0.3 |
| 75.6 to 77.7 | 2.0 | 5.6 | 15.7 | 29.0 | 42.9 | 15.6 |
| 77.7 to 79.7 | 0.3 | 0.8 | 2.1 | 5.3 | 6.4 | 2.5 |

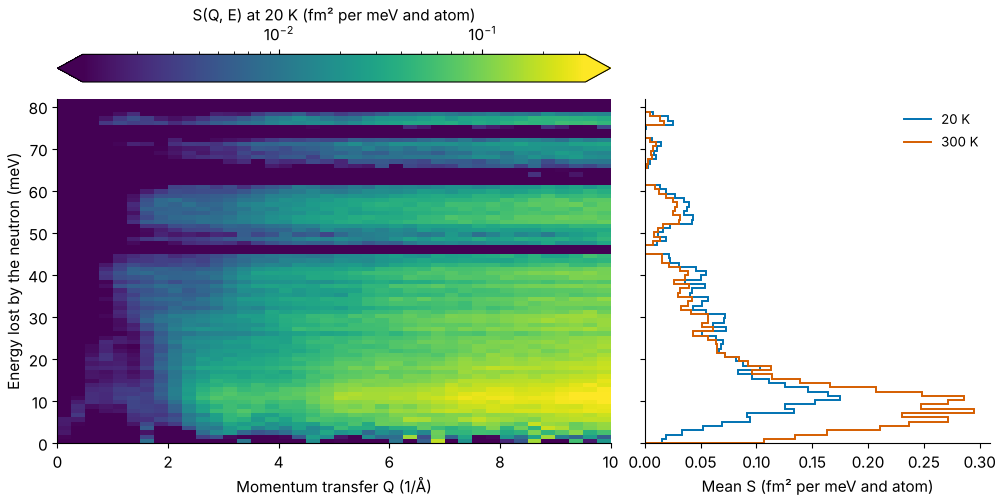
The coherent one-phonon scattering by a powder of S51 at 20 K (left, on a logarithmic scale), and its mean over Q from 2 to 10 1/Å at two temperatures (right). The speckle comes from sampling 100 vectors in each shell of Q.

These are the peaks of the mean spectrum at 20 K. A peak is a bin, 1.02 meV wide, that stands over three combined standard errors above the dip between it and any higher one. The search starts after the first bin that lies wholly above 0.1 THz, and at most the ten highest are listed.

| Energy (meV) | THz | S (fm² per meV and atom) | Standard error of S over ten batches of directions |
| --- | --- | --- | --- |
| 10.7 | 2.59 | 0.1753 | ±0.0024 |
| 17.9 | 4.32 | 0.1035 | ±0.0017 |
| 27.1 | 6.55 | 0.0725 | ±0.0011 |
| 30.1 | 7.29 | 0.0717 | ±0.0011 |
| 34.2 | 8.28 | 0.0571 | ±0.0006 |
| 37.3 | 9.02 | 0.0543 | ±0.0005 |
| 40.4 | 9.76 | 0.0548 | ±0.0009 |
| 53.7 | 12.97 | 0.0429 | ±0.0004 |
| 56.7 | 13.71 | 0.0400 | ±0.0006 |
| 76.1 | 18.41 | 0.0257 | ±0.0004 |

### Limits

The bars cover the sampling alone. Incoherent scattering, absorption, scattering by several phonons and the modes' widths are left out, as is which Q and E an instrument can reach. For these phonons DFT's structure of S51 was relaxed afresh in the learned potential, which changed it by 9.2% in volume and up to 0.75 Å in an atom's place. The phonons are those of the result, which can differ from the search's structure too. No separate long-range electric term is added to the phonons, so the splitting of longitudinal from transverse optical modes is missing at Γ and rough near it.

## Powder patterns and thermal motion of polymorph S51

DFT here is VASP in r²SCAN+rVV10.

The phonons here are calculated in the learned interatomic potential that was used for the structure search.

A powder pattern is how a laboratory would recognise the phase. The lines' places follow from the cell by Bragg's law, λ = 2d sin θ, and their strengths from the structure factor F = Σ f·exp(−2π² g·U·g)·exp(2πi g·r), summed over the atoms. Here g is the reciprocal vector of length 1/d, r an atom's place, U its tensor of mean square displacements, and f its scattering strength. For X-rays f starts at the atomic number and falls with sin θ/λ, and for neutrons it's a fixed length, which doesn't grow with the atomic number. Both come from standard tables for neutral, natural atoms. The wavelength is set to λ = 1.5406 Å (copper Kα₁) throughout.

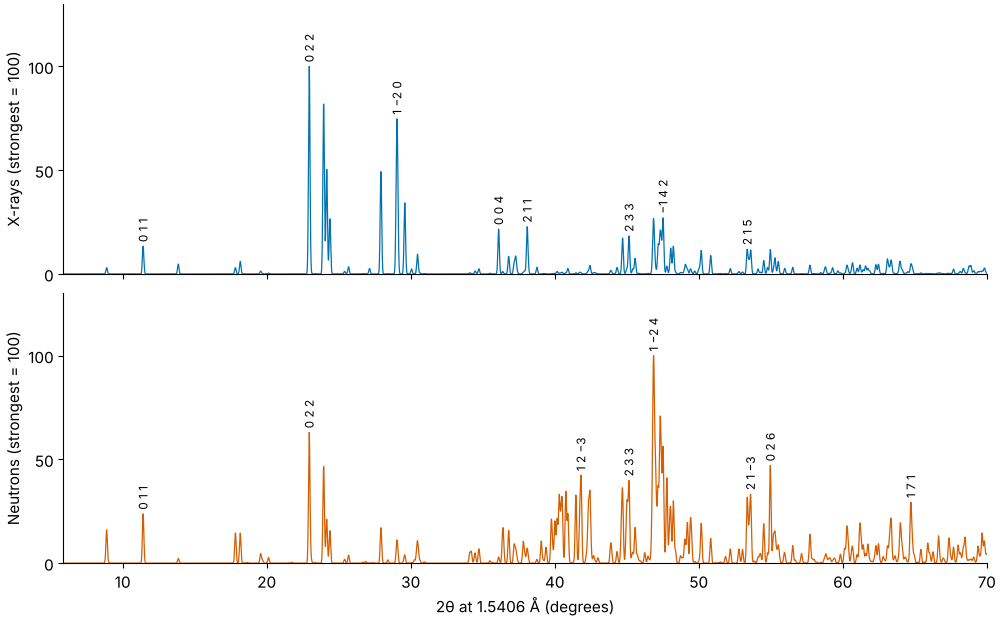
The calculated powder pattern of S51, for X-rays (top) and neutrons (bottom). Lines are given a full width of 0.12°, and some strong peaks are labelled, in the conventional cell of S51, by the reflection that adds the most at their top.

### Polymorph S51

DFT's static cell, in P1, has a = 4.677, b = 10.125 and c = 10.352 Å, with α = 76.8°, β = 77.1° and γ = 77.8°. The thermal strain comes from the learned potential's phonons in twelve strained cells. To first order it is the elastic compliance times Σ E·γ/V, where E is a mode's energy with its zero-point part, γ its Grüneisen tensor and V the volume. At 300 K that gives 0.97%, 0.58% and 0.50% along a, b and c. The cell then has a = 4.722, b = 10.182 and c = 10.403 Å, with α = 76.7°, β = 76.8° and γ = 77.6°, which is 1.8% larger in volume. The fractional coordinates are left as DFT's.

#### Thermal motion

An atom of mass m has U = Σ E·e·e*/(m·ω²), averaged over the mesh's wave vectors and summed over the branches, where E is a mode's energy with its zero-point part and e the atom's part of its eigenvector. These come from the learned potential's harmonic phonons, on a mesh of 12×6×6. A finite mesh misses a little of the longest waves' motion. At 300 K the distinct sites have the following, in Å², with B = 8π²U for the mean.

| Element and Wyckoff letter | x | y | z | Least U | Middle | Greatest | Mean U | B |
| --- | --- | --- | --- | --- | --- | --- | --- | --- |
| F a | 0.1653 | 0.9671 | 0.1808 | 0.0067 | 0.0149 | 0.0219 | 0.0145 | 1.14 |
| F a | 0.7120 | 0.9104 | 0.1068 | 0.0070 | 0.0201 | 0.0282 | 0.0184 | 1.46 |
| F a | 0.2048 | 0.6954 | 0.6431 | 0.0065 | 0.0172 | 0.0258 | 0.0165 | 1.30 |
| F a | 0.7955 | 0.0281 | 0.8578 | 0.0071 | 0.0150 | 0.0309 | 0.0177 | 1.40 |
| F a | 0.4028 | 0.7405 | 0.3729 | 0.0066 | 0.0125 | 0.0393 | 0.0195 | 1.54 |
| F a | 0.7899 | 0.1909 | 0.6167 | 0.0069 | 0.0169 | 0.0227 | 0.0155 | 1.22 |
| F a | 0.7990 | 0.6490 | 0.5051 | 0.0074 | 0.0170 | 0.0187 | 0.0143 | 1.13 |
| F a | 0.2480 | 0.9785 | 0.5484 | 0.0067 | 0.0156 | 0.0206 | 0.0143 | 1.13 |
| F a | 0.7063 | 0.9075 | 0.6771 | 0.0066 | 0.0142 | 0.0250 | 0.0152 | 1.20 |
| F a | 0.7711 | 0.9324 | 0.4158 | 0.0065 | 0.0148 | 0.0325 | 0.0179 | 1.41 |
| F a | 0.2955 | 0.1125 | 0.7076 | 0.0068 | 0.0158 | 0.0241 | 0.0156 | 1.23 |
| F a | 0.8877 | 0.1699 | 0.3630 | 0.0068 | 0.0140 | 0.0257 | 0.0155 | 1.22 |
| F a | 0.3147 | 0.9213 | 0.9293 | 0.0065 | 0.0150 | 0.0193 | 0.0136 | 1.07 |
| F a | 0.3362 | 0.2340 | 0.4441 | 0.0067 | 0.0205 | 0.0234 | 0.0169 | 1.33 |
| F a | 0.1748 | 0.4124 | 0.6126 | 0.0071 | 0.0193 | 0.0242 | 0.0169 | 1.33 |
| F a | 0.6009 | 0.4567 | 0.6884 | 0.0063 | 0.0150 | 0.0207 | 0.0140 | 1.11 |
| F a | 0.4132 | 0.1797 | 0.1472 | 0.0067 | 0.0160 | 0.0224 | 0.0151 | 1.19 |
| F a | 0.2456 | 0.5321 | 0.3578 | 0.0080 | 0.0152 | 0.0215 | 0.0149 | 1.18 |
| F a | 0.9984 | 0.1594 | 0.9857 | 0.0065 | 0.0134 | 0.0167 | 0.0122 | 0.96 |
| F a | 0.8443 | 0.5980 | 0.1758 | 0.0079 | 0.0151 | 0.0206 | 0.0145 | 1.15 |
| F a | 0.4582 | 0.2466 | 0.8810 | 0.0065 | 0.0164 | 0.0221 | 0.0150 | 1.18 |
| F a | 0.2952 | 0.4814 | 0.0299 | 0.0075 | 0.0160 | 0.0189 | 0.0141 | 1.11 |
| F a | 0.6932 | 0.3917 | 0.1588 | 0.0069 | 0.0120 | 0.0368 | 0.0186 | 1.47 |
| F a | 0.8957 | 0.4449 | 0.8892 | 0.0068 | 0.0169 | 0.0209 | 0.0149 | 1.17 |
| F a | 0.3462 | 0.7008 | 0.1101 | 0.0072 | 0.0155 | 0.0232 | 0.0153 | 1.21 |
| F a | 0.9096 | 0.7251 | 0.9257 | 0.0068 | 0.0197 | 0.0229 | 0.0165 | 1.30 |
| F a | 0.7401 | 0.4290 | 0.4284 | 0.0072 | 0.0177 | 0.0226 | 0.0158 | 1.25 |
| F a | 0.4870 | 0.6787 | 0.8448 | 0.0065 | 0.0151 | 0.0209 | 0.0142 | 1.12 |
| Pr a | 0.9497 | 0.7709 | 0.2777 | 0.0055 | 0.0066 | 0.0085 | 0.0068 | 0.54 |
| Pr a | 0.1345 | 0.3596 | 0.2565 | 0.0058 | 0.0066 | 0.0084 | 0.0069 | 0.55 |
| Tb a | 0.1666 | 0.8631 | 0.7642 | 0.0053 | 0.0060 | 0.0068 | 0.0060 | 0.48 |
| Tb a | 0.9191 | 0.2759 | 0.7761 | 0.0053 | 0.0062 | 0.0075 | 0.0063 | 0.50 |
| Hf a | 0.4264 | 0.5598 | 0.5245 | 0.0050 | 0.0059 | 0.0074 | 0.0061 | 0.48 |
| Hf a | 0.6175 | 0.0784 | 0.5261 | 0.0051 | 0.0057 | 0.0063 | 0.0057 | 0.45 |
| Hf a | 0.4238 | 0.0591 | 0.0146 | 0.0056 | 0.0058 | 0.0060 | 0.0058 | 0.46 |
| Hf a | 0.6608 | 0.5754 | 0.0099 | 0.0050 | 0.0058 | 0.0074 | 0.0061 | 0.48 |

| T (K) | Mean U of F | Mean U of Pr | Mean U of Tb | Mean U of Hf |
| --- | --- | --- | --- | --- |
| 0 | 0.0043 | 0.0011 | 0.0010 | 0.0009 |
| 100 | 0.0067 | 0.0025 | 0.0023 | 0.0021 |
| 200 | 0.0109 | 0.0047 | 0.0042 | 0.0040 |
| 300 | 0.0156 | 0.0069 | 0.0062 | 0.0059 |
| 400 | 0.0204 | 0.0091 | 0.0082 | 0.0078 |
| 600 | 0.0302 | 0.0137 | 0.0123 | 0.0117 |
| 900 | 0.0450 | 0.0204 | 0.0183 | 0.0175 |

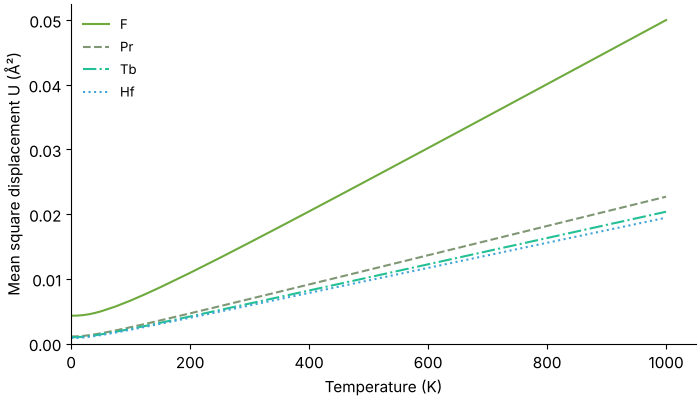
The harmonic mean square displacement along one direction in S51, averaged over directions and over each element's atoms. What remains at 0 K is zero-point motion.

#### The strongest X-ray line, worked through

For 0 2 2, d = 3.8714 Å, so 2θ = 22.95° and sin θ/λ = 0.1292 per Å. Each element's sum is over its atoms in the calculated cell of 36, and holds their phases and thermal factors.

| Element | f (electrons) | Sum, real part | Imaginary part |
| --- | --- | --- | --- |
| F | 7.89 | −0.099 | 0.710 |
| Pr | 52.32 | 0.922 | 1.554 |
| Tb | 58.71 | 0.760 | 1.595 |
| Hf | 65.76 | 1.810 | 3.490 |

Adding f times each sum gives |F| = 461.2 electrons. The line's strength is |F|² times the number of equivalent reflections, 2, times the Lorentz and polarisation factor (1 + cos²2θ)/(sin²θ·cos θ) = 47.6. Neutrons have the same form without the factor 1 + cos²2θ.

#### Lines

From 2θ = 3.1° to 70°, 295 distinct reflections reach 1% of the strongest for X-rays or for neutrons. These are the 150 strongest. Reflections that overlap are listed apart.

| h k l | d (Å) | 2θ (°) | Equivalents | X-ray F (electrons) | X-ray strength (strongest = 100) | Neutron F (fm) | Neutron strength (strongest = 100) |
| --- | --- | --- | --- | --- | --- | --- | --- |
| 0 0 1 | 9.9434 | 8.89 | 2 | 30.6 | 3.0 | 10.9 | 24.9 |
| 0 1 1 | 7.7428 | 11.42 | 2 | 82.7 | 13.4 | 17.1 | 36.9 |
| 0 0 2 | 4.9717 | 17.83 | 2 | 61.9 | 3.0 | 20.7 | 22.6 |
| 0 2 0 | 4.8806 | 18.16 | 2 | 89.5 | 6.1 | 21.0 | 22.5 |
| 1 0 0 | 4.5299 | 19.58 | 2 | 45.5 | 1.4 | 12.6 | 7.0 |
| 0 2 2 | 3.8714 | 22.95 | 2 | 461.2 | 100.0 | 54.9 | 97.1 |
| 1 0 2 | 3.7133 | 23.95 | 2 | 382.5 | 62.9 | 41.5 | 51.2 |
| 1 −1 1 | 3.7087 | 23.98 | 2 | 227.5 | 22.2 | 28.4 | 23.8 |
| 1 1 −1 | 3.6800 | 24.16 | 2 | 346.4 | 50.6 | 33.6 | 32.9 |
| 1 2 0 | 3.6470 | 24.39 | 2 | 254.0 | 26.7 | 29.2 | 24.4 |
| 1 2 2 | 3.4657 | 25.68 | 2 | 96.9 | 3.5 | 15.2 | 6.0 |
| 0 2 −2 | 3.1919 | 27.93 | 2 | 399.0 | 49.5 | 34.5 | 26.2 |
| 1 1 3 | 3.0758 | 29.01 | 2 | 278.8 | 22.3 | 11.0 | 2.5 |
| 1 0 −2 | 3.0736 | 29.03 | 2 | 313.8 | 28.2 | 21.1 | 9.2 |
| 1 −2 0 | 3.0680 | 29.08 | 2 | 380.7 | 41.4 | 20.8 | 8.9 |
| 1 3 1 | 3.0166 | 29.59 | 2 | 352.7 | 34.2 | 16.6 | 5.4 |
| −1 1 2 | 2.9328 | 30.45 | 2 | 29.3 | 0.2 | 18.5 | 6.4 |
| 0 3 −1 | 2.9316 | 30.47 | 2 | 179.3 | 8.3 | 5.4 | 0.6 |
| 1 −1 3 | 2.6279 | 34.09 | 2 | 51.3 | 0.5 | 21.7 | 7.1 |
| 1 −2 2 | 2.6194 | 34.20 | 2 | 29.2 | 0.2 | 23.4 | 8.3 |
| 0 3 3 | 2.5809 | 34.73 | 2 | 111.9 | 2.4 | 21.5 | 6.8 |
| 0 0 4 | 2.4858 | 36.10 | 2 | 348.2 | 21.7 | 18.2 | 4.6 |
| 1 1 4 | 2.4675 | 36.38 | 2 | 82.3 | 1.2 | 37.6 | 19.1 |
| 1 0 −3 | 2.4636 | 36.44 | 2 | 13.5 | 0.0 | 30.0 | 12.1 |
| 0 4 0 | 2.4403 | 36.80 | 2 | 223.6 | 8.6 | 43.0 | 24.4 |
| −1 1 3 | 2.4166 | 37.17 | 2 | 171.9 | 4.9 | 31.0 | 12.4 |
| 1 2 4 | 2.4095 | 37.29 | 2 | 214.2 | 7.6 | 24.7 | 7.9 |
| 0 4 2 | 2.3773 | 37.81 | 2 | 65.2 | 0.7 | 34.4 | 14.9 |
| 2 1 1 | 2.3608 | 38.09 | 2 | 370.4 | 21.8 | 20.7 | 5.3 |
| 2 0 1 | 2.3040 | 39.06 | 2 | 7.4 | 0.0 | 36.8 | 16.1 |
| 2 2 1 | 2.2855 | 39.39 | 2 | 19.4 | 0.1 | 31.9 | 11.8 |
| 2 0 0 | 2.2649 | 39.77 | 2 | 23.9 | 0.1 | 52.4 | 31.6 |
| 1 −2 3 | 2.2596 | 39.86 | 2 | 30.6 | 0.1 | 27.0 | 8.3 |
| 2 2 2 | 2.2515 | 40.01 | 2 | 43.0 | 0.3 | 52.4 | 31.1 |
| −1 2 3 | 2.2434 | 40.16 | 2 | 92.2 | 1.2 | 53.3 | 32.1 |
| −1 3 2 | 2.2359 | 40.30 | 2 | 46.2 | 0.3 | 63.5 | 45.1 |
| 1 3 −2 | 2.2327 | 40.36 | 2 | 24.5 | 0.1 | 26.6 | 7.9 |
| 1 3 4 | 2.2292 | 40.43 | 2 | 49.7 | 0.3 | 48.8 | 26.6 |
| 2 0 2 | 2.2247 | 40.52 | 2 | 71.8 | 0.7 | 60.9 | 41.2 |
| 1 4 3 | 2.2115 | 40.77 | 2 | 65.2 | 0.6 | 69.6 | 53.1 |
| 2 2 0 | 2.2040 | 40.91 | 2 | 139.4 | 2.6 | 57.5 | 36.1 |
| 1 −1 4 | 2.1759 | 41.47 | 2 | 59.4 | 0.5 | 68.8 | 50.4 |
| 1 −3 2 | 2.1624 | 41.74 | 2 | 78.3 | 0.8 | 55.0 | 31.9 |
| 1 2 −3 | 2.1577 | 41.83 | 2 | 52.1 | 0.4 | 75.1 | 59.1 |
| 1 4 −1 | 2.1331 | 42.34 | 2 | 89.5 | 1.0 | 61.9 | 39.4 |
| 0 3 −3 | 2.1279 | 42.45 | 2 | 172.6 | 3.7 | 66.0 | 44.6 |
| 0 2 −4 | 2.0618 | 43.88 | 2 | 110.2 | 1.4 | 35.3 | 12.0 |
| 2 −1 2 | 2.0587 | 43.95 | 2 | 61.4 | 0.4 | 25.2 | 6.1 |
| 0 4 −2 | 2.0420 | 44.32 | 2 | 162.5 | 3.0 | 29.9 | 8.5 |
| 2 3 0 | 2.0294 | 44.61 | 2 | 58.8 | 0.4 | 26.1 | 6.4 |
| 1 1 5 | 2.0286 | 44.63 | 2 | 33.5 | 0.1 | 43.0 | 17.3 |
| −2 1 1 | 2.0252 | 44.71 | 2 | 392.8 | 17.1 | 68.9 | 44.3 |
| −1 1 4 | 2.0144 | 44.96 | 2 | 88.5 | 0.9 | 45.1 | 18.8 |
| 1 2 5 | 2.0118 | 45.03 | 2 | 47.2 | 0.2 | 48.7 | 21.9 |
| −1 3 3 | 2.0115 | 45.03 | 2 | 126.8 | 1.8 | 34.0 | 10.7 |
| 1 −4 0 | 2.0092 | 45.09 | 2 | 60.8 | 0.4 | 31.2 | 8.9 |
| 2 3 3 | 2.0062 | 45.16 | 2 | 409.2 | 18.2 | 78.6 | 56.7 |
| 1 4 4 | 1.9951 | 45.42 | 2 | 151.8 | 2.5 | 26.4 | 6.3 |
| 0 5 1 | 1.9887 | 45.58 | 2 | 258.9 | 7.1 | 52.1 | 24.5 |
| 1 5 1 | 1.9825 | 45.73 | 2 | 36.9 | 0.1 | 25.6 | 5.9 |
| 1 0 5 | 1.9615 | 46.25 | 2 | 31.5 | 0.1 | 29.8 | 7.8 |
| 1 −4 1 | 1.9418 | 46.74 | 2 | 74.2 | 0.6 | 50.6 | 22.1 |
| 1 −2 4 | 1.9383 | 46.83 | 2 | 427.0 | 18.2 | 107.7 | 100.0 |
| 0 4 4 | 1.9357 | 46.90 | 2 | 383.3 | 14.6 | 101.0 | 87.7 |
| 1 −3 3 | 1.9321 | 46.99 | 2 | 75.6 | 0.6 | 33.0 | 9.4 |
| 2 −2 0 | 1.9318 | 47.00 | 2 | 125.3 | 1.6 | 77.4 | 51.3 |
| 2 0 −2 | 1.9291 | 47.07 | 2 | 55.9 | 0.3 | 31.5 | 8.5 |
| 2 −2 1 | 1.9271 | 47.12 | 2 | 53.2 | 0.3 | 36.7 | 11.5 |
| 2 2 4 | 1.9260 | 47.15 | 2 | 18.3 | 0.0 | 31.4 | 8.4 |
| −1 2 4 | 1.9246 | 47.19 | 2 | 369.2 | 13.4 | 67.9 | 39.2 |
| 1 3 −3 | 1.9199 | 47.31 | 2 | 398.8 | 15.5 | 101.3 | 86.9 |
| 1 3 5 | 1.9169 | 47.39 | 2 | 353.8 | 12.2 | 70.1 | 41.5 |
| 1 5 0 | 1.9164 | 47.40 | 2 | 51.0 | 0.3 | 41.2 | 14.3 |
| −1 4 2 | 1.9125 | 47.50 | 2 | 392.2 | 14.9 | 78.3 | 51.5 |
| 2 −1 3 | 1.9112 | 47.54 | 2 | 363.7 | 12.8 | 61.5 | 31.7 |
| 1 4 −2 | 1.9099 | 47.57 | 2 | 101.9 | 1.0 | 35.3 | 10.4 |
| 2 4 2 | 1.9020 | 47.78 | 2 | 199.0 | 3.8 | 87.6 | 63.9 |
| 2 4 1 | 1.8950 | 47.97 | 2 | 91.8 | 0.8 | 52.4 | 22.7 |
| 1 5 3 | 1.8919 | 48.05 | 2 | 361.3 | 12.3 | 64.9 | 34.7 |
| 2 3 −1 | 1.8852 | 48.23 | 2 | 377.8 | 13.3 | 75.3 | 46.5 |
| 0 1 −5 | 1.8798 | 48.38 | 2 | 98.0 | 0.9 | 33.7 | 9.3 |
| 2 0 4 | 1.8567 | 49.02 | 2 | 146.8 | 1.9 | 43.0 | 14.7 |
| 0 5 −1 | 1.8501 | 49.21 | 2 | 161.9 | 2.3 | 61.6 | 30.0 |
| 0 5 3 | 1.8428 | 49.42 | 2 | 155.3 | 2.1 | 59.3 | 27.7 |
| 2 2 −2 | 1.8400 | 49.50 | 2 | 92.5 | 0.8 | 45.5 | 16.2 |
| 1 −4 2 | 1.8169 | 50.17 | 2 | 359.3 | 11.0 | 61.2 | 28.7 |
| 1 5 −1 | 1.7949 | 50.83 | 2 | 327.8 | 8.9 | 49.6 | 18.5 |
| −2 2 2 | 1.7513 | 52.19 | 2 | 182.1 | 2.6 | 38.5 | 10.7 |
| 2 4 4 | 1.7328 | 52.79 | 2 | 122.9 | 1.1 | 37.8 | 10.1 |
| 2 0 −3 | 1.7253 | 53.04 | 2 | 71.6 | 0.4 | 31.5 | 6.9 |
| 2 1 5 | 1.7156 | 53.36 | 2 | 392.4 | 11.4 | 78.8 | 43.0 |
| 2 3 −2 | 1.7146 | 53.39 | 2 | 50.0 | 0.2 | 29.9 | 6.2 |
| 2 −3 1 | 1.7119 | 53.48 | 2 | 278.1 | 5.7 | 49.2 | 16.7 |
| −1 1 5 | 1.7103 | 53.54 | 2 | 21.3 | 0.0 | 36.1 | 9.0 |
| 2 1 −3 | 1.7082 | 53.61 | 2 | 385.9 | 10.9 | 76.8 | 40.5 |
| 2 5 1 | 1.6820 | 54.51 | 2 | 294.5 | 6.1 | 59.9 | 24.1 |
| 1 −2 5 | 1.6743 | 54.78 | 2 | 57.3 | 0.2 | 30.5 | 6.2 |
| 0 2 6 | 1.6691 | 54.97 | 2 | 412.8 | 11.8 | 105.1 | 73.0 |
| −1 2 5 | 1.6633 | 55.18 | 2 | 84.3 | 0.5 | 41.9 | 11.5 |
| 2 5 3 | 1.6626 | 55.20 | 2 | 133.9 | 1.2 | 32.3 | 6.9 |
| 1 0 6 | 1.6601 | 55.29 | 2 | 327.2 | 7.3 | 54.1 | 19.1 |
| 0 0 6 | 1.6572 | 55.40 | 2 | 61.5 | 0.3 | 30.7 | 6.2 |
| 1 1 −5 | 1.6538 | 55.52 | 2 | 296.2 | 6.0 | 43.5 | 12.3 |
| 0 6 0 | 1.6269 | 56.52 | 2 | 222.6 | 3.2 | 45.7 | 13.2 |
| 0 4 −4 | 1.5959 | 57.72 | 2 | 260.0 | 4.2 | 59.0 | 21.3 |
| 2 3 −3 | 1.5445 | 59.83 | 2 | 97.4 | 0.5 | 34.0 | 6.7 |
| 2 2 6 | 1.5379 | 60.12 | 2 | 17.9 | 0.0 | 37.8 | 8.2 |
| 2 −4 0 | 1.5340 | 60.29 | 2 | 260.5 | 3.8 | 65.0 | 24.2 |
| 2 5 −1 | 1.5320 | 60.37 | 2 | 154.9 | 1.3 | 36.8 | 7.7 |
| 3 0 2 | 1.5267 | 60.60 | 2 | 149.3 | 1.2 | 34.3 | 6.7 |
| 3 1 3 | 1.5249 | 60.68 | 2 | 289.3 | 4.7 | 37.8 | 8.1 |
| 3 3 1 | 1.5136 | 61.18 | 2 | 216.2 | 2.6 | 45.4 | 11.5 |
| 1 −3 5 | 1.5134 | 61.19 | 2 | 171.3 | 1.6 | 44.5 | 11.1 |
| 0 4 6 | 1.5115 | 61.28 | 2 | 105.8 | 0.6 | 48.7 | 13.3 |
| 2 6 2 | 1.5083 | 61.42 | 2 | 189.3 | 1.9 | 48.9 | 13.3 |
| −2 3 3 | 1.5048 | 61.58 | 2 | 269.3 | 3.9 | 35.2 | 6.9 |
| 1 4 −4 | 1.5014 | 61.74 | 2 | 194.7 | 2.0 | 40.8 | 9.2 |
| 2 5 5 | 1.4891 | 62.30 | 2 | 291.2 | 4.4 | 48.3 | 12.7 |
| 0 2 −6 | 1.4854 | 62.48 | 2 | 300.1 | 4.7 | 51.5 | 14.4 |
| 3 −1 1 | 1.4721 | 63.10 | 2 | 312.7 | 5.0 | 40.3 | 8.7 |
| 1 0 −6 | 1.4699 | 63.21 | 2 | 227.4 | 2.6 | 33.7 | 6.1 |
| 2 −4 2 | 1.4688 | 63.26 | 2 | 39.4 | 0.1 | 35.7 | 6.8 |
| 3 2 4 | 1.4674 | 63.33 | 2 | 214.2 | 2.3 | 41.8 | 9.3 |
| 3 1 −1 | 1.4667 | 63.36 | 2 | 280.1 | 4.0 | 60.4 | 19.4 |
| 1 −6 0 | 1.4538 | 63.99 | 2 | 287.4 | 4.1 | 64.6 | 21.9 |
| 3 0 −1 | 1.4529 | 64.03 | 2 | 73.1 | 0.3 | 38.2 | 7.6 |
| 1 −5 3 | 1.4511 | 64.12 | 2 | 201.7 | 2.0 | 44.4 | 10.3 |
| 3 4 3 | 1.4400 | 64.68 | 2 | 61.1 | 0.2 | 38.8 | 7.8 |
| 1 7 1 | 1.4390 | 64.73 | 2 | 272.9 | 3.6 | 65.4 | 22.0 |
| −1 6 2 | 1.4387 | 64.74 | 2 | 105.2 | 0.5 | 47.6 | 11.7 |
| 1 6 −2 | 1.4370 | 64.83 | 2 | 235.7 | 2.7 | 52.8 | 14.3 |
| 1 0 7 | 1.4344 | 64.96 | 2 | 55.1 | 0.1 | 34.0 | 5.9 |
| 1 7 3 | 1.4254 | 65.42 | 2 | 95.0 | 0.4 | 44.8 | 10.2 |
| 1 −6 1 | 1.4163 | 65.90 | 2 | 34.4 | 0.1 | 53.8 | 14.5 |
| 3 0 4 | 1.4136 | 66.04 | 2 | 45.1 | 0.1 | 37.0 | 6.9 |
| −3 1 1 | 1.4092 | 66.27 | 2 | 63.2 | 0.2 | 39.8 | 7.9 |
| 1 7 0 | 1.4021 | 66.65 | 2 | 43.6 | 0.1 | 60.8 | 18.3 |
| −1 6 3 | 1.3888 | 67.37 | 2 | 19.4 | 0.0 | 55.8 | 15.2 |
| 0 7 3 | 1.3831 | 67.69 | 2 | 221.3 | 2.1 | 41.3 | 8.3 |
| 1 7 4 | 1.3773 | 68.01 | 2 | 69.1 | 0.2 | 52.1 | 13.1 |
| 3 0 −2 | 1.3748 | 68.15 | 2 | 164.7 | 1.2 | 35.5 | 6.1 |
| 3 3 5 | 1.3709 | 68.37 | 2 | 226.5 | 2.2 | 40.7 | 7.9 |
| 0 1 −7 | 1.3690 | 68.48 | 2 | 62.1 | 0.2 | 47.2 | 10.6 |
| 3 1 5 | 1.3684 | 68.51 | 2 | 70.2 | 0.2 | 39.9 | 7.6 |
| −1 5 5 | 1.3530 | 69.40 | 2 | 153.4 | 1.0 | 44.9 | 9.4 |
| 3 −1 4 | 1.3485 | 69.67 | 2 | 62.1 | 0.2 | 59.4 | 16.5 |
| 3 5 1 | 1.3484 | 69.68 | 2 | 173.7 | 1.2 | 35.1 | 5.8 |
| 0 7 −1 | 1.3461 | 69.81 | 2 | 221.1 | 2.0 | 51.0 | 12.1 |
| 1 6 6 | 1.3452 | 69.87 | 2 | 173.5 | 1.2 | 36.7 | 6.3 |
| −3 2 1 | 1.3430 | 70.00 | 2 | 82.2 | 0.3 | 36.9 | 6.3 |

### Limits

Texture, absorption, anomalous scattering and diffuse scattering are left out. The peaks' angles have no error bar, since the learned potential's relaxed structure is too far from DFT's for their lines to be compared. For these phonons DFT's structure of S51 was relaxed afresh in the learned potential, which changed it by 9.2% in volume and up to 0.75 Å in an atom's place. Only the thermal motion and expansion come from the result, which can differ from the search's structure too. No separate long-range electric term is added to the phonons, so the splitting of longitudinal from transverse optical modes is missing at Γ and rough near it.

## Local structure and the atoms' vibrations of polymorph S51

The phonons here are calculated in the learned interatomic potential that was used for the structure search.

Total scattering and X-ray absorption fine structure see distances between atoms, blurred by vibration. Neighbours tend to move together, so the blur is less than their separate motions would give. For two atoms joined by the unit vector d, the mean square relative displacement is σ² = d·U₁·d + d·U₂·d − 2⟨(d·u₁)(d·u₂)⟩, where U is an atom's own mean square displacement and the last term is summed over all the phonons with their phases.

### Polymorph S51

The phonons are the learned potential's, from a supercell of 2916 atoms and a mesh of 12×6×6 wave vectors. Distances are those of its static structure, with no thermal expansion.

#### Near contacts

Each row is a set of contacts that symmetry makes equal, in the first shell of its two elements. Two elements are listed if their shortest distance is within 1.25 times the larger of their nearest-neighbour distances. A shell ends at the widest gap in their distances that begins within 1.35 times the shortest. σ² is in Å². The last column is the share of the two atoms' separate motion at 300 K that their moving together removes.

| Pair | Length (Å) | In the primitive cell | σ² at 20 K | σ² at 100 K | σ² at 200 K | σ² at 300 K | σ² at 450 K | σ² at 600 K | Correlation |
| --- | --- | --- | --- | --- | --- | --- | --- | --- | --- |
| F–F | 2.453 | 1 | 0.0046 | 0.0047 | 0.0055 | 0.0068 | 0.0090 | 0.0115 | 71% |
| F–F | 2.461 | 1 | 0.0047 | 0.0050 | 0.0059 | 0.0074 | 0.0100 | 0.0128 | 77% |
| F–F | 2.461 | 1 | 0.0047 | 0.0048 | 0.0056 | 0.0070 | 0.0094 | 0.0120 | 71% |
| F–F | 2.482 | 1 | 0.0049 | 0.0052 | 0.0064 | 0.0081 | 0.0110 | 0.0142 | 64% |
| F–F | 2.489 | 1 | 0.0051 | 0.0054 | 0.0066 | 0.0085 | 0.0116 | 0.0150 | 71% |
| F–F | 2.493 | 1 | 0.0053 | 0.0056 | 0.0069 | 0.0088 | 0.0122 | 0.0157 | 73% |
| F–F | 2.495 | 1 | 0.0051 | 0.0053 | 0.0065 | 0.0083 | 0.0114 | 0.0146 | 70% |
| F–F | 2.508 | 1 | 0.0050 | 0.0053 | 0.0065 | 0.0083 | 0.0114 | 0.0147 | 76% |
| F–F | 2.510 | 1 | 0.0050 | 0.0054 | 0.0069 | 0.0089 | 0.0122 | 0.0158 | 64% |
| F–F | 2.515 | 1 | 0.0051 | 0.0055 | 0.0069 | 0.0088 | 0.0122 | 0.0157 | 65% |
| F–F | 2.524 | 1 | 0.0050 | 0.0054 | 0.0067 | 0.0085 | 0.0117 | 0.0151 | 74% |
| F–F | 2.533 | 1 | 0.0054 | 0.0058 | 0.0074 | 0.0095 | 0.0132 | 0.0171 | 64% |
| F–F | 2.534 | 1 | 0.0056 | 0.0060 | 0.0076 | 0.0099 | 0.0138 | 0.0178 | 79% |
| F–F | 2.538 | 1 | 0.0054 | 0.0059 | 0.0074 | 0.0097 | 0.0134 | 0.0173 | 66% |
| F–F | 2.543 | 1 | 0.0054 | 0.0058 | 0.0075 | 0.0097 | 0.0135 | 0.0175 | 68% |
| F–F | 2.549 | 1 | 0.0054 | 0.0059 | 0.0076 | 0.0099 | 0.0137 | 0.0177 | 64% |
| F–F | 2.566 | 1 | 0.0057 | 0.0062 | 0.0081 | 0.0106 | 0.0149 | 0.0193 | 69% |
| F–F | 2.566 | 1 | 0.0054 | 0.0059 | 0.0076 | 0.0099 | 0.0138 | 0.0179 | 60% |
| F–F | 2.570 | 1 | 0.0055 | 0.0059 | 0.0076 | 0.0099 | 0.0138 | 0.0179 | 61% |
| F–F | 2.571 | 1 | 0.0058 | 0.0062 | 0.0080 | 0.0104 | 0.0145 | 0.0189 | 71% |
| F–F | 2.571 | 1 | 0.0055 | 0.0061 | 0.0080 | 0.0105 | 0.0146 | 0.0189 | 62% |
| F–F | 2.573 | 1 | 0.0052 | 0.0056 | 0.0073 | 0.0094 | 0.0130 | 0.0169 | 54% |
| F–F | 2.579 | 1 | 0.0058 | 0.0063 | 0.0082 | 0.0109 | 0.0152 | 0.0197 | 68% |
| F–F | 2.582 | 1 | 0.0054 | 0.0059 | 0.0076 | 0.0099 | 0.0138 | 0.0178 | 62% |
| F–F | 2.583 | 1 | 0.0054 | 0.0060 | 0.0079 | 0.0104 | 0.0145 | 0.0189 | 56% |
| F–F | 2.593 | 1 | 0.0057 | 0.0061 | 0.0079 | 0.0103 | 0.0143 | 0.0186 | 60% |
| F–F | 2.601 | 1 | 0.0058 | 0.0064 | 0.0084 | 0.0111 | 0.0155 | 0.0201 | 63% |
| F–F | 2.603 | 1 | 0.0055 | 0.0062 | 0.0082 | 0.0109 | 0.0152 | 0.0197 | 54% |
| F–F | 2.609 | 1 | 0.0058 | 0.0064 | 0.0084 | 0.0111 | 0.0156 | 0.0203 | 60% |
| F–F | 2.612 | 1 | 0.0058 | 0.0063 | 0.0082 | 0.0107 | 0.0150 | 0.0195 | 63% |
| F–F | 2.613 | 1 | 0.0059 | 0.0065 | 0.0087 | 0.0115 | 0.0162 | 0.0211 | 65% |
| F–F | 2.615 | 1 | 0.0057 | 0.0063 | 0.0084 | 0.0111 | 0.0155 | 0.0202 | 63% |
| F–F | 2.619 | 1 | 0.0061 | 0.0066 | 0.0087 | 0.0115 | 0.0161 | 0.0210 | 68% |
| F–F | 2.625 | 1 | 0.0060 | 0.0066 | 0.0089 | 0.0118 | 0.0166 | 0.0216 | 66% |
| F–F | 2.651 | 1 | 0.0059 | 0.0067 | 0.0090 | 0.0120 | 0.0170 | 0.0221 | 57% |
| F–F | 2.651 | 1 | 0.0058 | 0.0067 | 0.0091 | 0.0121 | 0.0171 | 0.0223 | 51% |
| F–F | 2.653 | 1 | 0.0060 | 0.0067 | 0.0089 | 0.0118 | 0.0167 | 0.0217 | 52% |
| F–F | 2.654 | 1 | 0.0061 | 0.0067 | 0.0089 | 0.0118 | 0.0166 | 0.0216 | 61% |
| F–F | 2.679 | 1 | 0.0063 | 0.0076 | 0.0108 | 0.0147 | 0.0209 | 0.0274 | 39% |
| F–F | 2.679 | 1 | 0.0064 | 0.0077 | 0.0110 | 0.0150 | 0.0214 | 0.0280 | 41% |
| F–F | 2.698 | 1 | 0.0061 | 0.0069 | 0.0096 | 0.0129 | 0.0182 | 0.0238 | 59% |
| F–F | 2.698 | 1 | 0.0059 | 0.0067 | 0.0091 | 0.0122 | 0.0172 | 0.0225 | 54% |
| F–F | 2.707 | 1 | 0.0072 | 0.0085 | 0.0123 | 0.0168 | 0.0241 | 0.0316 | 56% |
| F–F | 2.707 | 1 | 0.0066 | 0.0078 | 0.0111 | 0.0152 | 0.0217 | 0.0283 | 42% |
| F–F | 2.709 | 1 | 0.0061 | 0.0069 | 0.0095 | 0.0128 | 0.0181 | 0.0236 | 56% |
| F–F | 2.709 | 1 | 0.0063 | 0.0073 | 0.0102 | 0.0138 | 0.0196 | 0.0256 | 58% |
| F–F | 2.718 | 1 | 0.0072 | 0.0086 | 0.0125 | 0.0172 | 0.0247 | 0.0324 | 45% |
| F–F | 2.721 | 1 | 0.0066 | 0.0079 | 0.0113 | 0.0154 | 0.0220 | 0.0288 | 46% |
| F–F | 2.723 | 1 | 0.0060 | 0.0071 | 0.0099 | 0.0133 | 0.0188 | 0.0246 | 42% |
| F–F | 2.723 | 1 | 0.0063 | 0.0074 | 0.0103 | 0.0140 | 0.0198 | 0.0259 | 42% |
| F–F | 2.735 | 1 | 0.0066 | 0.0082 | 0.0121 | 0.0166 | 0.0238 | 0.0312 | 40% |
| F–F | 2.738 | 1 | 0.0065 | 0.0076 | 0.0107 | 0.0145 | 0.0206 | 0.0269 | 42% |
| F–F | 2.746 | 1 | 0.0063 | 0.0078 | 0.0113 | 0.0154 | 0.0221 | 0.0289 | 37% |
| F–F | 2.749 | 1 | 0.0075 | 0.0091 | 0.0132 | 0.0182 | 0.0262 | 0.0344 | 43% |
| F–F | 2.753 | 1 | 0.0062 | 0.0075 | 0.0108 | 0.0147 | 0.0209 | 0.0274 | 39% |
| F–F | 2.759 | 1 | 0.0079 | 0.0099 | 0.0149 | 0.0208 | 0.0301 | 0.0396 | 45% |
| F–F | 2.772 | 1 | 0.0077 | 0.0094 | 0.0139 | 0.0192 | 0.0277 | 0.0364 | 41% |
| F–F | 2.774 | 1 | 0.0080 | 0.0098 | 0.0147 | 0.0205 | 0.0296 | 0.0389 | 44% |
| F–F | 2.779 | 1 | 0.0065 | 0.0080 | 0.0116 | 0.0159 | 0.0228 | 0.0298 | 32% |
| F–F | 2.784 | 1 | 0.0071 | 0.0088 | 0.0131 | 0.0180 | 0.0260 | 0.0341 | 45% |
| F–F | 2.793 | 1 | 0.0075 | 0.0093 | 0.0139 | 0.0193 | 0.0278 | 0.0365 | 43% |
| F–F | 2.803 | 1 | 0.0090 | 0.0116 | 0.0180 | 0.0253 | 0.0369 | 0.0486 | 38% |
| F–F | 2.804 | 1 | 0.0067 | 0.0087 | 0.0132 | 0.0183 | 0.0263 | 0.0346 | 32% |
| F–F | 2.809 | 1 | 0.0068 | 0.0087 | 0.0129 | 0.0179 | 0.0257 | 0.0337 | 34% |
| F–F | 2.817 | 1 | 0.0083 | 0.0106 | 0.0162 | 0.0226 | 0.0328 | 0.0432 | 30% |
| F–F | 2.826 | 1 | 0.0077 | 0.0105 | 0.0165 | 0.0232 | 0.0337 | 0.0444 | 39% |
| F–F | 2.829 | 1 | 0.0075 | 0.0092 | 0.0138 | 0.0192 | 0.0276 | 0.0363 | 42% |
| F–F | 2.841 | 1 | 0.0063 | 0.0075 | 0.0107 | 0.0146 | 0.0208 | 0.0272 | 45% |
| F–F | 2.859 | 1 | 0.0060 | 0.0074 | 0.0107 | 0.0146 | 0.0208 | 0.0272 | 30% |
| F–F | 2.860 | 1 | 0.0094 | 0.0124 | 0.0196 | 0.0277 | 0.0404 | 0.0533 | 27% |
| F–F | 2.864 | 1 | 0.0071 | 0.0090 | 0.0134 | 0.0186 | 0.0267 | 0.0351 | 29% |
| F–F | 2.865 | 1 | 0.0066 | 0.0083 | 0.0123 | 0.0169 | 0.0242 | 0.0318 | 34% |
| F–F | 2.870 | 1 | 0.0095 | 0.0136 | 0.0220 | 0.0314 | 0.0460 | 0.0608 | 38% |
| F–F | 2.875 | 1 | 0.0078 | 0.0098 | 0.0148 | 0.0207 | 0.0299 | 0.0393 | 33% |
| F–F | 2.886 | 1 | 0.0098 | 0.0131 | 0.0209 | 0.0298 | 0.0435 | 0.0574 | 26% |
| F–F | 2.890 | 1 | 0.0096 | 0.0128 | 0.0203 | 0.0288 | 0.0420 | 0.0555 | 20% |
| F–F | 2.904 | 1 | 0.0068 | 0.0084 | 0.0124 | 0.0171 | 0.0245 | 0.0322 | 46% |
| F–F | 2.905 | 1 | 0.0097 | 0.0134 | 0.0217 | 0.0309 | 0.0452 | 0.0597 | 19% |
| F–F | 2.905 | 1 | 0.0075 | 0.0096 | 0.0145 | 0.0201 | 0.0291 | 0.0382 | 25% |
| F–F | 2.908 | 1 | 0.0071 | 0.0092 | 0.0140 | 0.0195 | 0.0282 | 0.0371 | 42% |
| F–F | 2.915 | 1 | 0.0098 | 0.0134 | 0.0217 | 0.0309 | 0.0452 | 0.0597 | 25% |
| F–F | 2.919 | 1 | 0.0066 | 0.0085 | 0.0126 | 0.0174 | 0.0250 | 0.0328 | 27% |
| F–F | 2.922 | 1 | 0.0093 | 0.0125 | 0.0200 | 0.0283 | 0.0414 | 0.0546 | 24% |
| F–F | 2.930 | 1 | 0.0082 | 0.0110 | 0.0174 | 0.0245 | 0.0357 | 0.0470 | 29% |
| F–F | 2.933 | 1 | 0.0071 | 0.0096 | 0.0149 | 0.0208 | 0.0302 | 0.0397 | 26% |
| F–F | 2.934 | 1 | 0.0072 | 0.0093 | 0.0142 | 0.0198 | 0.0286 | 0.0375 | 29% |
| F–F | 2.935 | 1 | 0.0074 | 0.0095 | 0.0142 | 0.0197 | 0.0285 | 0.0374 | 25% |
| F–F | 2.940 | 1 | 0.0077 | 0.0102 | 0.0156 | 0.0218 | 0.0316 | 0.0415 | 22% |
| F–F | 2.943 | 1 | 0.0085 | 0.0118 | 0.0188 | 0.0266 | 0.0388 | 0.0512 | 27% |
| F–F | 2.943 | 1 | 0.0062 | 0.0077 | 0.0112 | 0.0153 | 0.0219 | 0.0287 | 35% |
| F–F | 2.947 | 1 | 0.0071 | 0.0094 | 0.0144 | 0.0201 | 0.0290 | 0.0382 | 25% |
| F–F | 2.952 | 1 | 0.0070 | 0.0091 | 0.0137 | 0.0190 | 0.0274 | 0.0360 | 26% |
| F–F | 2.967 | 1 | 0.0079 | 0.0111 | 0.0175 | 0.0247 | 0.0359 | 0.0474 | 11% |
| F–F | 2.973 | 1 | 0.0082 | 0.0112 | 0.0177 | 0.0250 | 0.0363 | 0.0479 | 23% |
| F–F | 2.977 | 1 | 0.0080 | 0.0108 | 0.0169 | 0.0239 | 0.0347 | 0.0457 | 22% |
| F–F | 2.986 | 1 | 0.0093 | 0.0131 | 0.0212 | 0.0302 | 0.0441 | 0.0583 | 19% |
| F–F | 2.986 | 1 | 0.0104 | 0.0148 | 0.0242 | 0.0347 | 0.0509 | 0.0673 | 18% |
| F–F | 2.992 | 1 | 0.0074 | 0.0100 | 0.0155 | 0.0217 | 0.0315 | 0.0414 | 28% |
| F–F | 2.994 | 1 | 0.0110 | 0.0161 | 0.0268 | 0.0386 | 0.0567 | 0.0750 | 14% |
| F–F | 2.995 | 1 | 0.0066 | 0.0084 | 0.0124 | 0.0171 | 0.0246 | 0.0323 | 24% |
| F–F | 3.019 | 1 | 0.0086 | 0.0126 | 0.0205 | 0.0291 | 0.0426 | 0.0562 | 7% |
| F–F | 3.024 | 1 | 0.0066 | 0.0081 | 0.0118 | 0.0162 | 0.0231 | 0.0303 | 42% |
| F–F | 3.026 | 1 | 0.0079 | 0.0109 | 0.0174 | 0.0245 | 0.0357 | 0.0471 | 28% |
| F–F | 3.029 | 1 | 0.0080 | 0.0126 | 0.0209 | 0.0299 | 0.0437 | 0.0577 | 20% |
| F–F | 3.030 | 1 | 0.0096 | 0.0140 | 0.0230 | 0.0328 | 0.0481 | 0.0635 | 15% |
| F–F | 3.038 | 1 | 0.0079 | 0.0128 | 0.0212 | 0.0303 | 0.0443 | 0.0585 | 20% |
| F–F | 3.043 | 1 | 0.0117 | 0.0173 | 0.0292 | 0.0421 | 0.0620 | 0.0822 | 10% |
| F–F | 3.053 | 1 | 0.0086 | 0.0114 | 0.0179 | 0.0253 | 0.0368 | 0.0485 | 21% |
| F–F | 3.060 | 1 | 0.0076 | 0.0102 | 0.0157 | 0.0221 | 0.0320 | 0.0421 | 25% |
| F–F | 3.062 | 1 | 0.0065 | 0.0085 | 0.0128 | 0.0177 | 0.0255 | 0.0334 | 31% |
| F–F | 3.064 | 1 | 0.0090 | 0.0132 | 0.0215 | 0.0307 | 0.0450 | 0.0595 | 37% |
| F–F | 3.074 | 1 | 0.0071 | 0.0096 | 0.0149 | 0.0208 | 0.0301 | 0.0396 | 22% |
| F–F | 3.088 | 1 | 0.0065 | 0.0083 | 0.0124 | 0.0171 | 0.0246 | 0.0323 | 25% |
| F–F | 3.089 | 1 | 0.0073 | 0.0101 | 0.0159 | 0.0224 | 0.0325 | 0.0428 | 21% |
| F–F | 3.093 | 1 | 0.0093 | 0.0130 | 0.0209 | 0.0297 | 0.0434 | 0.0573 | 15% |
| F–F | 3.109 | 1 | 0.0104 | 0.0155 | 0.0257 | 0.0370 | 0.0543 | 0.0719 | 5% |
| F–F | 3.118 | 1 | 0.0089 | 0.0123 | 0.0196 | 0.0278 | 0.0406 | 0.0537 | 18% |
| F–F | 3.128 | 1 | 0.0065 | 0.0084 | 0.0127 | 0.0175 | 0.0251 | 0.0330 | 27% |
| F–F | 3.142 | 1 | 0.0106 | 0.0148 | 0.0243 | 0.0348 | 0.0510 | 0.0674 | 7% |
| Pr–F | 2.297 | 1 | 0.0026 | 0.0028 | 0.0036 | 0.0045 | 0.0062 | 0.0080 | 69% |
| Pr–F | 2.301 | 1 | 0.0026 | 0.0028 | 0.0035 | 0.0044 | 0.0061 | 0.0078 | 68% |
| Pr–F | 2.309 | 1 | 0.0025 | 0.0028 | 0.0035 | 0.0045 | 0.0061 | 0.0078 | 67% |
| Pr–F | 2.327 | 1 | 0.0029 | 0.0032 | 0.0041 | 0.0053 | 0.0073 | 0.0095 | 68% |
| Pr–F | 2.330 | 1 | 0.0030 | 0.0033 | 0.0042 | 0.0054 | 0.0075 | 0.0097 | 70% |
| Pr–F | 2.330 | 1 | 0.0027 | 0.0029 | 0.0037 | 0.0048 | 0.0066 | 0.0085 | 70% |
| Pr–F | 2.331 | 1 | 0.0030 | 0.0032 | 0.0041 | 0.0054 | 0.0074 | 0.0096 | 70% |
| Pr–F | 2.333 | 1 | 0.0029 | 0.0032 | 0.0041 | 0.0053 | 0.0074 | 0.0095 | 61% |
| Pr–F | 2.334 | 1 | 0.0028 | 0.0031 | 0.0039 | 0.0051 | 0.0070 | 0.0090 | 70% |
| Pr–F | 2.338 | 1 | 0.0029 | 0.0032 | 0.0042 | 0.0054 | 0.0075 | 0.0097 | 62% |
| Pr–F | 2.355 | 1 | 0.0031 | 0.0034 | 0.0043 | 0.0056 | 0.0077 | 0.0100 | 65% |
| Pr–F | 2.366 | 1 | 0.0032 | 0.0034 | 0.0044 | 0.0057 | 0.0079 | 0.0103 | 63% |
| Pr–F | 2.431 | 1 | 0.0035 | 0.0041 | 0.0057 | 0.0076 | 0.0108 | 0.0141 | 54% |
| Pr–F | 2.457 | 1 | 0.0036 | 0.0042 | 0.0059 | 0.0079 | 0.0112 | 0.0147 | 51% |
| Pr–F | 2.759 | 1 | 0.0063 | 0.0100 | 0.0171 | 0.0247 | 0.0364 | 0.0482 | −1% |
| Pr–F | 2.783 | 1 | 0.0066 | 0.0108 | 0.0187 | 0.0271 | 0.0401 | 0.0531 | −4% |
| Tb–F | 2.209 | 1 | 0.0026 | 0.0027 | 0.0033 | 0.0041 | 0.0056 | 0.0071 | 71% |
| Tb–F | 2.226 | 1 | 0.0025 | 0.0027 | 0.0033 | 0.0042 | 0.0056 | 0.0072 | 70% |
| Tb–F | 2.227 | 1 | 0.0024 | 0.0026 | 0.0032 | 0.0041 | 0.0055 | 0.0070 | 70% |
| Tb–F | 2.228 | 1 | 0.0026 | 0.0027 | 0.0033 | 0.0042 | 0.0057 | 0.0073 | 71% |
| Tb–F | 2.232 | 1 | 0.0026 | 0.0028 | 0.0034 | 0.0043 | 0.0059 | 0.0075 | 68% |
| Tb–F | 2.237 | 1 | 0.0025 | 0.0027 | 0.0033 | 0.0042 | 0.0057 | 0.0074 | 70% |
| Tb–F | 2.243 | 1 | 0.0026 | 0.0028 | 0.0035 | 0.0045 | 0.0062 | 0.0080 | 65% |
| Tb–F | 2.245 | 1 | 0.0027 | 0.0029 | 0.0036 | 0.0046 | 0.0063 | 0.0081 | 66% |
| Tb–F | 2.248 | 1 | 0.0025 | 0.0027 | 0.0034 | 0.0043 | 0.0059 | 0.0076 | 66% |
| Tb–F | 2.250 | 1 | 0.0027 | 0.0029 | 0.0036 | 0.0047 | 0.0064 | 0.0082 | 68% |
| Tb–F | 2.261 | 1 | 0.0027 | 0.0029 | 0.0037 | 0.0047 | 0.0064 | 0.0083 | 65% |
| Tb–F | 2.268 | 1 | 0.0027 | 0.0030 | 0.0039 | 0.0050 | 0.0069 | 0.0089 | 62% |
| Tb–F | 2.282 | 1 | 0.0029 | 0.0031 | 0.0040 | 0.0052 | 0.0072 | 0.0094 | 62% |
| Tb–F | 2.284 | 1 | 0.0029 | 0.0033 | 0.0044 | 0.0057 | 0.0079 | 0.0103 | 61% |
| Hf–F | 2.019 | 1 | 0.0021 | 0.0021 | 0.0023 | 0.0027 | 0.0035 | 0.0044 | 80% |
| Hf–F | 2.020 | 1 | 0.0020 | 0.0021 | 0.0023 | 0.0027 | 0.0034 | 0.0043 | 81% |
| Hf–F | 2.022 | 1 | 0.0021 | 0.0021 | 0.0023 | 0.0027 | 0.0035 | 0.0044 | 80% |
| Hf–F | 2.023 | 1 | 0.0021 | 0.0021 | 0.0023 | 0.0027 | 0.0035 | 0.0044 | 79% |
| Hf–F | 2.024 | 1 | 0.0021 | 0.0021 | 0.0023 | 0.0027 | 0.0035 | 0.0044 | 79% |
| Hf–F | 2.027 | 1 | 0.0021 | 0.0022 | 0.0024 | 0.0028 | 0.0037 | 0.0046 | 78% |
| Hf–F | 2.027 | 1 | 0.0021 | 0.0021 | 0.0024 | 0.0028 | 0.0037 | 0.0046 | 80% |
| Hf–F | 2.030 | 1 | 0.0021 | 0.0022 | 0.0024 | 0.0028 | 0.0037 | 0.0046 | 77% |
| Hf–F | 2.034 | 1 | 0.0021 | 0.0022 | 0.0024 | 0.0029 | 0.0037 | 0.0047 | 78% |
| Hf–F | 2.035 | 1 | 0.0021 | 0.0021 | 0.0024 | 0.0028 | 0.0037 | 0.0046 | 78% |
| Hf–F | 2.039 | 1 | 0.0022 | 0.0023 | 0.0025 | 0.0030 | 0.0040 | 0.0050 | 81% |
| Hf–F | 2.039 | 1 | 0.0021 | 0.0022 | 0.0024 | 0.0029 | 0.0038 | 0.0047 | 76% |
| Hf–F | 2.040 | 1 | 0.0022 | 0.0023 | 0.0025 | 0.0030 | 0.0040 | 0.0050 | 76% |
| Hf–F | 2.040 | 1 | 0.0022 | 0.0022 | 0.0025 | 0.0030 | 0.0038 | 0.0048 | 77% |
| Hf–F | 2.041 | 1 | 0.0022 | 0.0022 | 0.0025 | 0.0030 | 0.0039 | 0.0049 | 75% |
| Hf–F | 2.041 | 1 | 0.0023 | 0.0023 | 0.0026 | 0.0031 | 0.0040 | 0.0051 | 80% |
| Hf–F | 2.051 | 1 | 0.0023 | 0.0023 | 0.0026 | 0.0032 | 0.0042 | 0.0052 | 73% |
| Hf–F | 2.054 | 1 | 0.0023 | 0.0024 | 0.0027 | 0.0032 | 0.0042 | 0.0053 | 75% |
| Hf–F | 2.054 | 1 | 0.0023 | 0.0023 | 0.0026 | 0.0032 | 0.0042 | 0.0053 | 74% |
| Hf–F | 2.055 | 1 | 0.0023 | 0.0024 | 0.0027 | 0.0032 | 0.0042 | 0.0053 | 74% |
| Hf–F | 2.056 | 1 | 0.0023 | 0.0023 | 0.0026 | 0.0031 | 0.0041 | 0.0052 | 77% |
| Hf–F | 2.057 | 1 | 0.0023 | 0.0024 | 0.0027 | 0.0033 | 0.0043 | 0.0055 | 75% |
| Hf–F | 2.058 | 1 | 0.0022 | 0.0023 | 0.0026 | 0.0031 | 0.0041 | 0.0051 | 76% |
| Hf–F | 2.072 | 1 | 0.0023 | 0.0024 | 0.0027 | 0.0033 | 0.0043 | 0.0055 | 75% |
| Hf–F | 2.080 | 1 | 0.0024 | 0.0025 | 0.0029 | 0.0036 | 0.0048 | 0.0061 | 71% |
| Hf–F | 2.099 | 1 | 0.0025 | 0.0027 | 0.0032 | 0.0040 | 0.0054 | 0.0069 | 71% |
| Hf–F | 2.140 | 1 | 0.0029 | 0.0031 | 0.0038 | 0.0049 | 0.0068 | 0.0087 | 65% |
| Hf–F | 2.155 | 1 | 0.0030 | 0.0032 | 0.0041 | 0.0053 | 0.0073 | 0.0095 | 63% |

Where a shell is narrow, a measurement sees its thermal σ² and the static variance of its lengths added together. By kind, and split at any gap of over 0.2 Å, these are:

| Pair | Contacts in the primitive cell | Mean length (Å) | Static variance (Å²) | Thermal σ² at 20 K (Å²) | At 300 K | Range of lengths (Å) | Range of σ² at 300 K |
| --- | --- | --- | --- | --- | --- | --- | --- |
| F–F | 119 | 2.789 | 0.0366 | 0.0070 | 0.0181 | 2.453 to 3.142 | 0.0068 to 0.0421 |
| Pr–F from 2.30 Å | 14 | 2.346 | 0.0019 | 0.0029 | 0.0055 | 2.297 to 2.457 | 0.0044 to 0.0079 |
| Pr–F from 2.76 Å | 2 | 2.771 | 0.0001 | 0.0064 | 0.0259 | 2.759 to 2.783 | 0.0247 to 0.0271 |
| Tb–F | 14 | 2.246 | 0.0004 | 0.0026 | 0.0046 | 2.209 to 2.284 | 0.0041 to 0.0057 |
| Hf–F | 28 | 2.051 | 0.0011 | 0.0023 | 0.0032 | 2.019 to 2.155 | 0.0027 to 0.0053 |

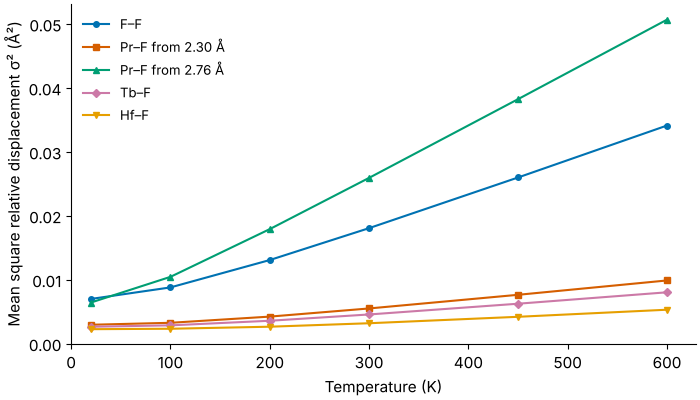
The mean σ² of each kind of near contact in S51. A stiff bond has a small value that rises slowly.

#### Pair distribution

Every pair within 13.5 Å adds a Gaussian of variance σ² at its distance. With ρᵢⱼ(r) the pairs of two elements per Å and per atom, each counted from both of its atoms, ρ the atoms per Å³ and w an element's weight, G(r) = Σ wᵢ·wⱼ·ρᵢⱼ(r)/(⟨w⟩²·r) − 4πr·ρ. Here ρ = 1/13.901. For X-rays w is taken as the atomic number, and for neutrons it is the natural element's scattering length in pymatgen's table. At 300 K, in 1/Å²:

| r (Å) | X-rays | neutrons |
| --- | --- | --- |
| 1.20 | −1.08 | −1.08 |
| 1.30 | −1.18 | −1.18 |
| 1.40 | −1.27 | −1.27 |
| 1.50 | −1.36 | −1.36 |
| 1.60 | −1.45 | −1.45 |
| 1.70 | −1.54 | −1.54 |
| 1.80 | −1.63 | −1.63 |
| 1.90 | −1.42 | −1.45 |
| 2.00 | 3.46 | 3.03 |
| 2.10 | 2.57 | 2.22 |
| 2.20 | 0.93 | 0.72 |
| 2.30 | 1.37 | 0.92 |
| 2.40 | −0.50 | 0.03 |
| 2.50 | −1.41 | 0.72 |
| 2.60 | −1.58 | 1.24 |
| 2.70 | −1.71 | 0.98 |
| 2.80 | −1.84 | 0.62 |
| 2.90 | −1.99 | 0.29 |
| 3.00 | −2.17 | −0.17 |
| 3.10 | −2.34 | −0.74 |
| 3.20 | −2.44 | −1.22 |
| 3.30 | −2.43 | −1.44 |
| 3.40 | −2.31 | −1.40 |
| 3.50 | −2.17 | −1.23 |
| 3.60 | −2.02 | −1.06 |
| 3.70 | −1.73 | −0.97 |
| 3.80 | −0.70 | −0.77 |
| 3.90 | 0.58 | −0.16 |
| 4.00 | 2.55 | 0.47 |
| 4.10 | 5.41 | 0.75 |
| 4.20 | 10.25 | 1.62 |
| 4.30 | 7.43 | 1.38 |
| 4.40 | 1.49 | 0.63 |
| 4.50 | −0.36 | 0.28 |
| 4.60 | −0.09 | 0.14 |
| 4.70 | 0.94 | 0.17 |
| 4.80 | 0.74 | 0.17 |
| 4.90 | −0.69 | 0.10 |
| 5.00 | −1.00 | 0.24 |
| 5.10 | 0.39 | 0.64 |
| 5.20 | 0.37 | 0.65 |
| 5.30 | −1.67 | 0.05 |
| 5.40 | −2.82 | −0.49 |
| 5.50 | −2.79 | −0.66 |
| 5.60 | −1.97 | −0.55 |
| 5.70 | −0.45 | −0.21 |
| 5.80 | 0.86 | 0.12 |
| 5.90 | 0.97 | 0.17 |
| 6.00 | 0.26 | 0.05 |
| 6.10 | −0.84 | −0.09 |
| 6.20 | −0.95 | 0.08 |
| 6.30 | 0.24 | 0.56 |
| 6.40 | 1.01 | 0.64 |
| 6.50 | 0.22 | 0.16 |
| 6.60 | −1.03 | −0.47 |
| 6.70 | −1.51 | −0.79 |
| 6.80 | −1.03 | −0.74 |
| 6.90 | 0.44 | −0.46 |
| 7.00 | 1.12 | −0.33 |
| 7.10 | −0.76 | −0.62 |
| 7.20 | −2.55 | −0.80 |
| 7.30 | −2.94 | −0.62 |
| 7.40 | −2.35 | −0.26 |
| 7.50 | −1.12 | 0.04 |
| 7.60 | 0.13 | 0.20 |
| 7.70 | 0.29 | 0.21 |
| 7.80 | 0.35 | 0.24 |
| 7.90 | 1.09 | 0.36 |
| 8.00 | 1.90 | 0.44 |

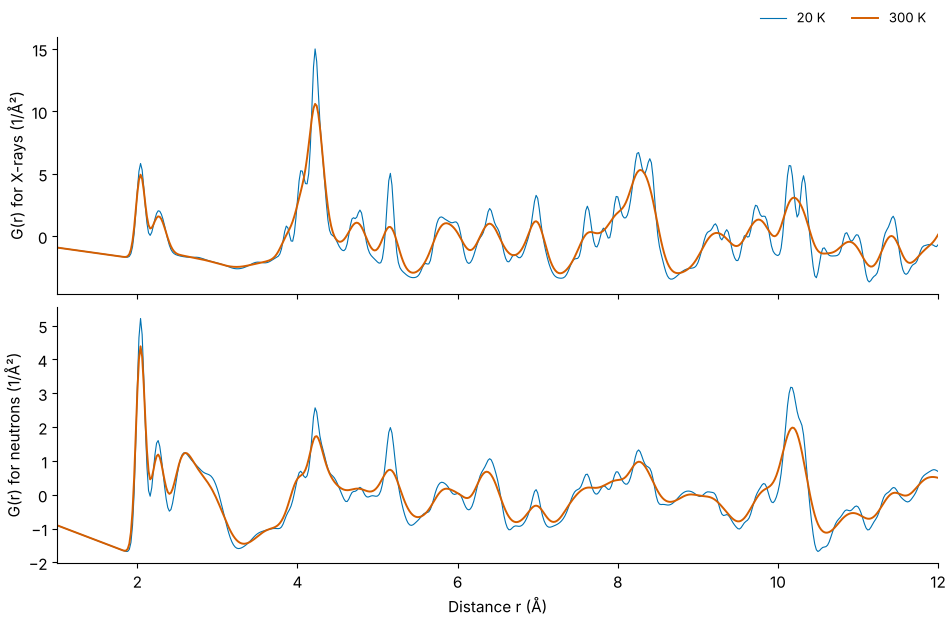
The reduced pair distribution function of S51 at 20 and 300 K, weighted for X-rays and for neutrons. The peaks' widths come from harmonic vibration alone, with no instrument's blur.

#### Kinetic energies and isotopes

An atom's kinetic energy K is half of its share of every mode's energy, and its mean force constant is its mass times its mean square angular frequency. K exceeds the classical 3kT/2 by an amount that, when hot, goes as the force constant over the mass, so among one element's sites the stiffest draws the heavy isotopes most. Modes too soft to count elsewhere are given their classical energy here. For a nominal isotope one unit heavier than the element's mean mass m, whether or not it has one, ln β = (K/kT − 3/2)/(m + 1), to first order in the mass. For the first site below at 300 K that is (46.201/25.852 − 1.5)/(19.00 + 1) = 14.36×10⁻³. Between two phases at equilibrium the difference of their 1000 ln β is the vibrational part of the fractionation, per thousand. In the heaviest elements the nucleus's size matters more.

| Element | Atoms | Nearest neighbour (Å) | K at 20 K (meV) | K at 300 K | K at 600 K | Force constant (N/m) | 1000 ln β at 300 K | At 600 K |
| --- | --- | --- | --- | --- | --- | --- | --- | --- |
| F | 1 | 2.057 | 27.391 | 46.201 | 81.452 | 119 | 14.36 | 3.77 |
| F | 1 | 2.034 | 27.011 | 46.479 | 81.632 | 125 | 14.90 | 3.94 |
| F | 1 | 2.024 | 27.556 | 46.702 | 81.756 | 129 | 15.33 | 4.06 |
| F | 1 | 2.099 | 27.233 | 46.047 | 81.357 | 116 | 14.06 | 3.68 |
| F | 1 | 2.055 | 28.206 | 46.714 | 81.720 | 128 | 15.35 | 4.03 |
| F | 1 | 2.058 | 28.108 | 46.795 | 81.788 | 130 | 15.51 | 4.09 |
| F | 1 | 2.039 | 28.135 | 46.482 | 81.597 | 124 | 14.90 | 3.91 |
| F | 1 | 2.072 | 28.725 | 46.879 | 81.818 | 131 | 15.67 | 4.12 |
| F | 1 | 2.027 | 28.309 | 46.891 | 81.842 | 132 | 15.69 | 4.14 |
| F | 1 | 2.041 | 26.758 | 46.316 | 81.541 | 123 | 14.58 | 3.85 |
| F | 1 | 2.080 | 27.784 | 46.345 | 81.520 | 121 | 14.64 | 3.83 |
| F | 1 | 2.040 | 27.889 | 46.563 | 81.651 | 126 | 15.06 | 3.96 |
| F | 1 | 2.039 | 28.034 | 46.732 | 81.758 | 129 | 15.39 | 4.06 |
| F | 1 | 2.023 | 26.611 | 46.403 | 81.604 | 125 | 14.75 | 3.92 |
| F | 1 | 2.020 | 27.995 | 47.050 | 81.954 | 136 | 16.00 | 4.25 |
| F | 1 | 2.051 | 27.732 | 46.416 | 81.572 | 123 | 14.77 | 3.88 |
| F | 1 | 2.030 | 26.991 | 46.240 | 81.491 | 121 | 14.43 | 3.81 |
| F | 1 | 2.155 | 25.697 | 45.109 | 80.841 | 100 | 12.25 | 3.18 |
| F | 1 | 2.040 | 29.425 | 47.189 | 81.990 | 136 | 16.27 | 4.29 |
| F | 1 | 2.140 | 25.811 | 45.176 | 80.878 | 101 | 12.38 | 3.21 |
| F | 1 | 2.056 | 28.880 | 47.036 | 81.903 | 133 | 15.97 | 4.20 |
| F | 1 | 2.041 | 28.262 | 46.518 | 81.615 | 124 | 14.97 | 3.93 |
| F | 1 | 2.054 | 28.379 | 46.778 | 81.753 | 129 | 15.47 | 4.06 |
| F | 1 | 2.022 | 27.919 | 46.741 | 81.768 | 130 | 15.40 | 4.07 |
| F | 1 | 2.019 | 28.448 | 47.042 | 81.933 | 135 | 15.99 | 4.23 |
| F | 1 | 2.035 | 27.301 | 46.704 | 81.765 | 130 | 15.33 | 4.07 |
| F | 1 | 2.027 | 28.253 | 46.901 | 81.850 | 132 | 15.71 | 4.15 |
| F | 1 | 2.054 | 28.246 | 46.659 | 81.702 | 127 | 15.24 | 4.01 |
| Pr | 1 | 2.297 | 14.093 | 40.923 | 78.651 | 246 | 0.58 | 0.15 |
| Pr | 1 | 2.309 | 14.014 | 40.911 | 78.645 | 245 | 0.58 | 0.15 |
| Tb | 1 | 2.209 | 14.108 | 40.923 | 78.651 | 278 | 0.52 | 0.13 |
| Tb | 1 | 2.226 | 14.019 | 40.927 | 78.654 | 279 | 0.52 | 0.13 |
| Hf | 1 | 2.020 | 16.522 | 42.091 | 79.273 | 492 | 0.71 | 0.19 |
| Hf | 1 | 2.023 | 16.840 | 42.125 | 79.288 | 496 | 0.72 | 0.19 |
| Hf | 1 | 2.030 | 16.705 | 42.097 | 79.274 | 492 | 0.72 | 0.19 |
| Hf | 1 | 2.019 | 16.534 | 42.106 | 79.281 | 495 | 0.72 | 0.19 |

### Limits

The motion is harmonic, so the peaks are symmetric. These values have no error bar of their own. For these phonons DFT's structure of S51 was relaxed afresh in the learned potential, which changed it by 9.2% in volume and up to 0.75 Å in an atom's place. The phonons are those of the result, which can differ from the search's structure too. No separate long-range electric term is added to the phonons, so the splitting of longitudinal from transverse optical modes is missing at Γ and rough near it. The F–F shell has no clear end, as the next distance after 3.142 Å is 3.186 Å. A shell ends at the widest gap in its distances that begins within 1.35 times the shortest. For loose contacts a small change of structure can move that end far, so their counts and means can't be compared between polymorphs. The F–F contacts stop at 3.142 Å, and the next is at 3.186 Å.

## Optical properties of TbPrHf2F14 in polymorph S51

It is one ordered structure, in space group P1.

#### Set-up

The cell has 36 atoms, and these vectors in Å, which fix the axes x, y and z and all fractional coordinates: a₁ = (4.6767, -0.0268, 0.0372); a₂ = (2.1899, 9.8848, 0.1220); a₃ = (2.2476, 1.8084, 9.9415). The 4f electrons of Pr and Tb are kept in the core, so their levels, moments and transitions are left out. The ground state is that of r²SCAN+rVV10 in VASP, at 600 eV on a 5×3×3 mesh, with 284 valence electrons.

```
       N       E                     dE             d eps       ncg     rms          rms(c)
DAV:   1    -0.543442386417E+03   -0.54344E+03   -0.12089E+01 10650   0.146E+01    0.834E+01
DAV:   2    -0.543053490962E+03    0.38890E+00   -0.16149E+00 12189   0.753E+00    0.532E+01
DAV:   3    -0.543059545157E+03   -0.60542E-02   -0.49752E-01 12270   0.291E+00    0.226E+00
DAV:   4    -0.543034235797E+03    0.25309E-01   -0.15507E-01 12216   0.235E+00    0.144E+00
DAV:   5    -0.543033867873E+03    0.36792E-03   -0.12788E-02 12558   0.617E-01    0.150E+00
DAV:   6    -0.543033836366E+03    0.31507E-04   -0.78462E-04 13422   0.181E-01    0.127E-01
DAV:   7    -0.543033823391E+03    0.12975E-04   -0.77985E-05 10848   0.566E-02    0.260E-02
DAV:   8    -0.543033820257E+03    0.31343E-05   -0.16738E-05  7041   0.318E-02
   1 F= -.54303382E+03 E0= -.54303382E+03  d E =-.305261E-22
```

Its density was then held while many empty bands were found on other meshes. ε₂ is the sum of the squared dipoles of all the vertical transitions at each energy, integrated by tetrahedra, and ε₁ follows from it by the Kramers–Kronig relation. This treats electrons and holes as independent, so it has no excitons, no local fields and no transitions that need a phonon. These are the optical run's main settings.

```
ENCUT = 600
NBANDS = 281
ISMEAR = -5
SIGMA = 0.03
METAGGA = R2SCAN
LUSE_VDW = True
BPARAM = 11.95
CPARAM = 0.0093
ICHARG = 11
LOPTICS = True
OMEGAMAX = 120
NEDOS = 12001
CSHIFT = 1e-06
```

#### Convergence

On the 4×2×2 mesh VASP's real part begins with the static tensor:

```
  frequency dependent      REAL DIELECTRIC FUNCTION (independent particle, no local field effects) density-density
     E(ev)        X           Y           Z          XY          YZ          ZX
    0.000000    2.400881    2.474112    2.463393    0.005207   -0.019302   -0.013429
```

On the 5×3×3 mesh VASP's real part begins with the static tensor:

```
  frequency dependent      REAL DIELECTRIC FUNCTION (independent particle, no local field effects) density-density
     E(ev)        X           Y           Z          XY          YZ          ZX
    0.000000    2.419323    2.491106    2.480440    0.004988   -0.019600   -0.013644
```

| Mesh | Distinct points | Bands | Complete to (eV) | Least direct gap (eV) | ε₁(0) along x | Along y | Along z | Mean |
| --- | --- | --- | --- | --- | --- | --- | --- | --- |
| 4×2×2 | 12 | 288 | 28.64 | 7.553 | 2.401 | 2.474 | 2.463 | 2.446 |
| 5×3×3 | 23 | 300 | 30.06 | 7.559 | 2.419 | 2.491 | 2.480 | 2.464 |

A run is complete up to its top band's lowest level, measured from the valence top. VASP rounds the number of bands up to suit its processors, so two meshes can have unlike numbers. The finer mesh is the one used from here on. As a check, the static limit was also summed directly from the dipoles at the mesh's points, as ε = 1 + (8π e²/V) Σ w r²/ΔE, where r² is the squared dipole as a mean over x, y and z, with e² = 14.400 eV Å, V = 458.44 Å³ and w each point's weight with its spins. That gives 2.461, against 2.464 from VASP. Up to 26 eV, where both runs are complete, this sum is 2.276 on the coarser mesh and 2.276 on the finer. The table shows how this sum and the oscillator strengths build up with the transitions' energy.

| Up to (eV) | ε₁(0) so far | Electrons' worth of strength |
| --- | --- | --- |
| 8 | 1.004 | 0.08 |
| 9 | 1.093 | 2.25 |
| 10 | 1.247 | 6.91 |
| 11 | 1.432 | 13.72 |
| 12 | 1.639 | 22.83 |
| 13 | 1.795 | 30.91 |
| 14 | 1.883 | 36.19 |
| 15 | 1.931 | 39.53 |
| 16 | 1.960 | 41.84 |
| 18 | 2.009 | 46.49 |
| 20 | 2.067 | 53.46 |
| 22 | 2.126 | 62.09 |
| 24 | 2.205 | 76.15 |
| 26 | 2.276 | 90.84 |
| 28 | 2.323 | 102.24 |
| 30 | 2.372 | 115.81 |
| all | 2.461 | 155.42 |

A complete set of bands would give about the cell's 284 electrons, so 129 are missing, all in transitions above 30.06 eV. One electron's strength at the energy ΔE adds (4π e² ħ²/mV)/ΔE² = 3.01 eV²/ΔE² to the static permittivity. So the permittivity here is too low, by at most 129 × 3.01/30.06² = 0.43, and by less as far as those transitions lie higher.

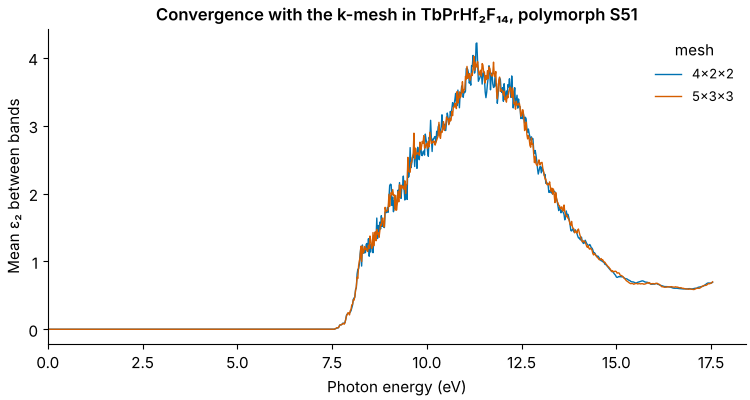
The mean ε₂ of transitions between bands on each k-mesh, as calculated, with no shift and no further smoothing.

#### The gap

The band edges were sought on the finer mesh and in a further run at the held density, at Γ and at the band edges' own points. These are VASP's levels in eV round the gap, where the edges and the least direct gap lie.

```
 k-point     2 :       0.0000    0.0000    0.0000
  band No.  band energies     occupation
    141      -0.3979      2.00000
    142      -0.3660      2.00000
    143       7.2172      0.00000
    144       7.2838      0.00000
 k-point     1 :       0.0000    0.3333    0.3333
  band No.  band energies     occupation
    141      -0.4052      2.00000
    142      -0.3741      2.00000
    143       7.1849      0.00000
    144       7.2738      0.00000
```

So r²SCAN+rVV10 has the valence top at Γ and the conduction bottom at (0, 0.333, 0.333), and its gap is 7.1849 − (-0.3660) = 7.551 eV. The least direct gap is 7.559 eV, at (0, 0.333, 0.333).

A semilocal functional tends to make gaps too narrow, so the levels were calculated again in the hybrid HSE06. A gap needs fewer k-points than a spectrum does. It was run at 500 eV on a 3×2×2 mesh, with the band edges' own points added at no weight where the mesh lacks them. r²SCAN was run first with the same settings and no rVV10, to give the starting orbitals and a gap to compare with.

```
 k-point     1 :       0.0000    0.0000    0.0000
  band No.  band energies     occupation
    141      -0.3896      2.00000
    142      -0.3575      2.00000
    143       7.2392      0.00000
    144       7.3039      0.00000
 k-point     7 :       0.0000    0.5000    0.5000
  band No.  band energies     occupation
    141      -0.3991      2.00000
    142      -0.3682      2.00000
    143       7.1992      0.00000
    144       7.2884      0.00000
```

Its gap is 7.1992 − (-0.3575) = 7.557 eV, and its least direct gap among these few points 7.567 eV. The hybrid then took these settings and cycles.

```
ENCUT = 500
NBANDS = 174
GGA = PE
LHFCALC = True
HFSCREEN = 0.20787
PRECFOCK = Fast
```

```
       N       E                     dE             d eps       ncg     rms          rms(c)
DAV:   1    -0.315629775343E+03   -0.31563E+03   -0.68674E+00  3546   0.104E+01    0.177E+02
DAV:   2    -0.315692854787E+03   -0.63079E-01   -0.47724E-01  4860   0.271E+00    0.181E+02
DAV:   3    -0.315677634155E+03    0.15221E-01   -0.29382E-02  4980   0.637E-01    0.146E+02
DAV:   4    -0.315670436811E+03    0.71973E-02   -0.85125E-03  3618   0.338E-01    0.113E+02
DAV:   5    -0.315667768725E+03    0.26681E-02   -0.44033E-03  3306   0.235E-01    0.868E+01
DAV:   6    -0.315666842941E+03    0.92578E-03   -0.20423E-03  2946   0.185E-01    0.662E+01
DAV:   7    -0.315666554756E+03    0.28818E-03   -0.11529E-03  2442   0.156E-01
   1 F= -.31566655E+03 E0= -.31566655E+03  d E =-.191268E-14
```

These are its levels at every point that was run.

```
 k-point     1 :       0.0000    0.0000    0.0000
  band No.  band energies     occupation
    141      -1.4945      2.00000
    142      -1.4668      2.00000
    143       7.6915      0.00000
    144       7.7671      0.00000
 k-point     2 :       0.3333    0.0000    0.0000
  band No.  band energies     occupation
    141      -1.6211      2.00000
    142      -1.5699      2.00000
    143       7.7576      0.00000
    144       7.8180      0.00000
 k-point     3 :       0.0000    0.5000    0.0000
  band No.  band energies     occupation
    141      -1.5108      2.00000
    142      -1.4749      2.00000
    143       7.6675      0.00000
    144       7.7428      0.00000
 k-point     4 :       0.3333    0.5000    0.0000
  band No.  band energies     occupation
    141      -1.6373      2.00000
    142      -1.5940      2.00000
    143       7.7442      0.00000
    144       7.8499      0.00000
 k-point     5 :       0.0000    0.0000    0.5000
  band No.  band energies     occupation
    141      -1.5115      2.00000
    142      -1.4832      2.00000
    143       7.6888      0.00000
    144       7.7652      0.00000
 k-point     6 :       0.3333    0.0000    0.5000
  band No.  band energies     occupation
    141      -1.5981      2.00000
    142      -1.5694      2.00000
    143       7.7717      0.00000
    144       7.8188      0.00000
 k-point     7 :       0.0000    0.5000    0.5000
  band No.  band energies     occupation
    141      -1.5052      2.00000
    142      -1.4776      2.00000
    143       7.6448      0.00000
    144       7.7430      0.00000
 k-point     8 :       0.3333    0.5000    0.5000
  band No.  band energies     occupation
    141      -1.6391      2.00000
    142      -1.5888      2.00000
    143       7.7568      0.00000
    144       7.7875      0.00000
 k-point     9 :       0.0000    0.3333    0.3333
  band No.  band energies     occupation
    141      -1.5027      2.00000
    142      -1.4749      2.00000
    143       7.6543      0.00000
    144       7.7525      0.00000
```

The valence top lies at Γ and the conduction bottom at (0, 0.5, 0.5), so the gap is 7.6448 − (-1.4668) = 9.112 eV. Among these points the least direct gap is 9.122 eV, at (0, 0.5, 0.5). At the same settings the hybrid thus changes the gap by +1.555 eV. Those settings, with no rVV10, a lower cutoff and fewer points, take the gap from r²SCAN+rVV10's 7.551 to 7.557 eV, which no error bar here covers. Against the gap of the spectrum's own bands, HSE06's lies 9.1116 − 7.5509 = 1.5607 eV higher. Moving all their empty levels up by that puts their least direct gap at 7.559 + 1.561 = 9.12 eV.

For an error bar both were run again on a 2×1×1 mesh. First r²SCAN, then HSE06:

```
 k-point     1 :       0.0000    0.0000    0.0000
  band No.  band energies     occupation
    141      -0.3892      2.00000
    142      -0.3568      2.00000
    143       7.2391      0.00000
    144       7.3037      0.00000
 k-point     3 :       0.0000    0.3333    0.3333
  band No.  band energies     occupation
    141      -0.3965      2.00000
    142      -0.3649      2.00000
    143       7.2077      0.00000
    144       7.2944      0.00000
```

```
 k-point     1 :       0.0000    0.0000    0.0000
  band No.  band energies     occupation
    141      -1.4984      2.00000
    142      -1.4703      2.00000
    143       7.6937      0.00000
    144       7.7696      0.00000
 k-point     3 :       0.0000    0.3333    0.3333
  band No.  band energies     occupation
    141      -1.5086      2.00000
    142      -1.4805      2.00000
    143       7.6551      0.00000
    144       7.7534      0.00000
```

Here the gaps are 7.2077 − (-0.3568) = 7.564 eV and 7.6551 − (-1.4703) = 9.125 eV, so the hybrid's change is +1.561 eV. HSE06's gaps on the two meshes differ by |9.1116 − 9.1254| = 0.0138 eV.

Heavy atoms' orbitals make up part of the band edges, so r²SCAN was also run with spinors and spin–orbit coupling, self-consistently on a 3×2×2 mesh with the band edges' own points added. Without the coupling it gave edges that are already printed above. These are the edges with it, where each level holds one electron.

```
 k-point     1 :       0.0000    0.0000    0.0000
  band No.  band energies     occupation
    281      -0.3906      1.00000
    282      -0.3906      1.00000
    283      -0.3592      1.00000
    284      -0.3592      1.00000
    285       7.1752      0.00000
    286       7.1752      0.00000
    287       7.2287      0.00000
    288       7.2287      0.00000
 k-point    10 :       0.0000    0.5000    0.5000
  band No.  band energies     occupation
    281      -0.4002      1.00000
    282      -0.4002      1.00000
    283      -0.3699      1.00000
    284      -0.3699      1.00000
    285       7.1332      0.00000
    286       7.1332      0.00000
    287       7.2208      0.00000
    288       7.2208      0.00000
```

The gap goes from 7.1992 − (-0.3575) = 7.557 eV to 7.1332 − (-0.3592) = 7.492 eV, a change of -0.064 eV. Added to HSE06's gap, that gives 9.05 eV. The spectrum below leaves the coupling out.

#### Which transitions are allowed

A transition's oscillator strength along an axis is f = ΔE |r|² / (ħ²/2m), with r the dipole between its two states, read from VASP's file WAVEDER. It is added up over degenerate levels, for one spin. ħ²/2m is 3.810 eV Å². Here and below, physical constants are CODATA's. V1 is the highest filled band and C1 the lowest empty one. Here a transition counts as allowed if f reaches 0.05 along some axis, as forbidden if it stays under 0.001, and as weak in between. These are the lowest at the points of the further run, among those from at most the 11 highest filled bands to at most the 7 lowest empty ones, with r²SCAN+rVV10's own energies.

At (0, 0.333, 0.333):

| ΔE (eV) | From | To | r² along x, y, z (Å²) | f along x | f along y | f along z | Kind |
| --- | --- | --- | --- | --- | --- | --- | --- |
| 7.559 | V1 (F p 99%) | C1 (Hf d 74% and F p 11%) | 0.0021, 0.0005, 0.0006 | 0.0042 | 0.0010 | 0.0012 | weak |
| 7.590 | V2 (F p 99%) | C1 (Hf d 74% and F p 11%) | 0.0004, 0.0019, 0.0015 | 0.0009 | 0.0037 | 0.0031 | weak |
| 7.648 | V1 (F p 99%) | C2 (Hf d 75% and F p 12%) | 0.0001, 0.0002, 0.0004 | 0.0002 | 0.0004 | 0.0009 | forbidden |
| 7.679 | V2 (F p 99%) | C2 (Hf d 75% and F p 12%) | 0.0032, 0.0017, 0.0049 | 0.0064 | 0.0034 | 0.0099 | weak |
| 7.681 | V3 (F p 99%) | C1 (Hf d 74% and F p 11%) | 0.0044, 0.0022, 0.0019 | 0.0088 | 0.0045 | 0.0039 | weak |
| 7.726 | V4 (F p 99%) | C1 (Hf d 74% and F p 11%) | 0.0001, 0.0015, 0.0007 | 0.0001 | 0.0031 | 0.0014 | weak |
| 7.764 | V5 (F p 99%) | C1 (Hf d 74% and F p 11%) | 0.0004, 0.0002, 0.0005 | 0.0008 | 0.0004 | 0.0009 | forbidden |
| 7.770 | V3 (F p 99%) | C2 (Hf d 75% and F p 12%) | 0.0016, 0.0003, 0.0032 | 0.0032 | 0.0006 | 0.0066 | weak |
| 7.815 | V4 (F p 99%) | C2 (Hf d 75% and F p 12%) | 0.0004, 0.0028, 0.0002 | 0.0008 | 0.0056 | 0.0004 | weak |
| 7.838 | V1 (F p 99%) | C3 (Hf d 73% and F p 11%) | 0.0017, 0.0002, 0.0003 | 0.0035 | 0.0004 | 0.0006 | weak |
| 7.847 | V6 (F p 99%) | C1 (Hf d 74% and F p 11%) | 0.0005, 0.0000, 0.0005 | 0.0010 | 0.0001 | 0.0011 | weak |
| 7.851 | V7 (F p 99%) | C1 (Hf d 74% and F p 11%) | 0.0002, 0.0001, 0.0001 | 0.0004 | 0.0001 | 0.0003 | forbidden |

At Γ:

| ΔE (eV) | From | To | r² along x, y, z (Å²) | f along x | f along y | f along z | Kind |
| --- | --- | --- | --- | --- | --- | --- | --- |
| 7.583 | V1 (F p 99%) | C1 (Hf d 74% and F p 12%) | 0.0014, 0.0003, 0.0000 | 0.0027 | 0.0006 | 0.0000 | weak |
| 7.615 | V2 (F p 99%) | C1 (Hf d 74% and F p 12%) | 0.0010, 0.0003, 0.0042 | 0.0020 | 0.0006 | 0.0085 | weak |
| 7.650 | V1 (F p 99%) | C2 (Hf d 76% and F p 12%) | 0.0000, 0.0004, 0.0003 | 0.0001 | 0.0009 | 0.0007 | forbidden |
| 7.682 | V2 (F p 99%) | C2 (Hf d 76% and F p 12%) | 0.0016, 0.0028, 0.0001 | 0.0032 | 0.0056 | 0.0002 | weak |
| 7.707 | V3 (F p 99%) | C1 (Hf d 74% and F p 12%) | 0.0042, 0.0008, 0.0051 | 0.0086 | 0.0016 | 0.0104 | weak |
| 7.774 | V3 (F p 99%) | C2 (Hf d 76% and F p 12%) | 0.0000, 0.0010, 0.0007 | 0.0001 | 0.0021 | 0.0014 | weak |
| 7.777 | V4 (F p 99%) | C1 (Hf d 74% and F p 12%) | 0.0005, 0.0002, 0.0014 | 0.0010 | 0.0004 | 0.0029 | weak |
| 7.792 | V5 (F p 99%) | C1 (Hf d 74% and F p 12%) | 0.0000, 0.0045, 0.0000 | 0.0000 | 0.0093 | 0.0001 | weak |
| 7.815 | V1 (F p 99%) | C3 (Hf d 70%) | 0.0033, 0.0000, 0.0007 | 0.0067 | 0.0000 | 0.0014 | weak |
| 7.844 | V4 (F p 99%) | C2 (Hf d 76% and F p 12%) | 0.0001, 0.0020, 0.0001 | 0.0002 | 0.0042 | 0.0003 | weak |
| 7.847 | V2 (F p 99%) | C3 (Hf d 70%) | 0.0006, 0.0033, 0.0000 | 0.0012 | 0.0069 | 0.0000 | weak |
| 7.859 | V5 (F p 99%) | C2 (Hf d 76% and F p 12%) | 0.0001, 0.0001, 0.0002 | 0.0003 | 0.0002 | 0.0005 | forbidden |

The lowest transition, at (0, 0.333, 0.333), goes from F p 99% to Hf d 74% and F p 11%. It is weak, with f = 0.004 along x. None of the transitions listed is allowed.

#### The spectrum

These are rows of VASP's imaginary part, every 0.1 eV and then every 0.5, on the 5×3×3 mesh, from just under the gap, before any shift.

```
  frequency dependent IMAGINARY DIELECTRIC FUNCTION (independent particle, no local field effects) density-density
     E(ev)      X         Y         Z        XY        YZ        ZX
    7.300000    0.000000    0.000000    0.000000    0.000000    0.000000    0.000000
    7.400000    0.000000    0.000000    0.000000    0.000000    0.000000    0.000000
    7.500000    0.000000    0.000000    0.000000    0.000000    0.000000    0.000000
    7.600000    0.016784    0.009528    0.007639    0.001216   -0.004327   -0.002581
    7.700000    0.066440    0.044828    0.065063   -0.033974   -0.029129    0.047386
    7.800000    0.091565    0.098175    0.098981   -0.008343    0.023913    0.049129
    7.900000    0.277819    0.231009    0.144264    0.015541   -0.029073   -0.024101
    8.000000    0.380573    0.220651    0.243959    0.010873   -0.022860   -0.040475
    8.100000    0.576127    0.357579    0.550774   -0.046752   -0.013855    0.024600
    8.200000    1.153417    0.825974    0.905402    0.031618   -0.022749    0.014994
    8.300000    1.478977    1.117042    1.310625   -0.144807    0.127587   -0.024754
    8.400000    1.417168    1.321799    1.044459    0.002505    0.209882   -0.031768
    8.500000    1.333345    1.880168    1.418876   -0.196997    0.572327   -0.028594
    8.600000    0.780930    1.475785    1.149655   -0.187087    0.484869   -0.130276
    8.700000    1.090803    1.815491    1.295284   -0.121897    0.310529   -0.096708
    8.800000    1.090253    2.048359    1.528975    0.070522    0.210614   -0.236731
    8.900000    1.283089    2.736298    1.543548    0.328407    0.218852   -0.025468
    9.000000    1.745092    2.744452    1.789655    0.135234    0.137864    0.132867
    9.100000    1.764471    2.782678    1.761782   -0.007138    0.038298    0.204873
    9.200000    1.644301    2.229124    1.437287    0.172239    0.118953    0.037460
    9.300000    1.873687    2.154204    1.609383    0.008619    0.207601   -0.031869
    9.400000    1.879505    2.425952    1.668192   -0.035976    0.074696    0.040118
    9.500000    2.216753    2.922603    2.609868    0.137832   -0.009373   -0.055466
    9.600000    2.151704    2.621879    2.653554   -0.031750   -0.181474   -0.069317
    9.700000    2.561979    2.574657    2.819961   -0.048768   -0.235480   -0.262395
    9.800000    2.454109    2.596268    2.645707   -0.026122   -0.417394   -0.139962
    9.900000    2.574458    2.657823    2.904748   -0.247946   -0.512414   -0.005569
   10.000000    2.612303    2.947062    2.773634   -0.079014   -0.408679   -0.147657
   10.100000    2.861808    2.744606    2.810394   -0.005844   -0.479317   -0.076795
   10.200000    2.613456    2.769833    2.884859    0.132133   -0.503185   -0.132602
   10.300000    2.826744    2.723006    2.854702    0.177399   -0.545198   -0.171169
   10.400000    2.872562    2.789705    3.039876   -0.012466   -0.512692   -0.036400
   10.500000    2.999574    2.762667    3.220081    0.167069   -0.386425   -0.149243
   10.600000    3.255261    3.135533    3.193239    0.395992   -0.241018   -0.120053
   10.700000    3.496117    3.218052    3.226711    0.351284   -0.347248    0.017776
   10.800000    3.718734    3.246116    3.706109    0.257319   -0.418152   -0.012256
   10.900000    3.760745    3.173883    3.335376    0.220485   -0.228925   -0.056660
   11.000000    3.650943    3.416154    3.439028    0.209946   -0.243516   -0.108306
   11.100000    3.804577    3.556234    3.990208    0.140365   -0.322240   -0.155992
   11.200000    3.917209    3.449963    3.804282    0.004306   -0.352260   -0.285887
   11.300000    3.970366    3.790799    3.931668    0.075013   -0.349200   -0.262508
   11.400000    3.772760    3.818369    3.911192    0.125433   -0.290208   -0.078291
   11.500000    3.825927    3.634852    3.697938   -0.010240   -0.311960    0.029062
   11.600000    3.703118    3.656873    4.100239    0.186145   -0.218236    0.136426
   11.700000    3.581475    3.476658    4.190822   -0.065091   -0.044359    0.069755
   11.800000    3.266413    3.568462    4.260523    0.065622   -0.161863    0.122387
   11.900000    3.116873    3.755143    4.005914   -0.140235   -0.184581    0.032476
   12.000000    3.101850    3.626509    3.962485   -0.118051   -0.041141    0.001827
   12.100000    2.928154    3.631368    3.457306   -0.247619    0.123758   -0.168841
   12.200000    3.012881    3.791873    3.712963   -0.182084   -0.031850   -0.028904
   12.300000    2.926723    3.348683    3.432179   -0.036656    0.095442   -0.042237
   12.400000    2.816604    3.603015    3.706816   -0.036701   -0.044561    0.114403
   12.500000    2.738402    3.182990    3.421366   -0.053348   -0.023109    0.133652
   12.600000    2.531758    3.016420    3.190315   -0.120284   -0.025868    0.160942
   12.700000    2.382206    3.024267    2.973873    0.043353   -0.079527    0.081082
   12.800000    2.615127    2.814737    2.832407   -0.005512   -0.054615    0.139071
   12.900000    2.209208    2.447840    2.574313   -0.004112   -0.029156   -0.014548
   13.000000    2.283057    2.560444    2.530279   -0.045384   -0.020943    0.040784
   13.100000    2.096564    2.238646    2.449761    0.071243    0.099377    0.066969
   13.200000    2.004569    2.224628    2.233412   -0.018203    0.164099    0.033333
   13.300000    2.008314    2.105659    2.239937   -0.012643    0.095913    0.047810
   13.400000    1.932037    2.104027    2.192942    0.024478   -0.013914   -0.045840
   13.500000    1.688920    1.913498    1.860961   -0.029047   -0.022791    0.015565
   13.600000    1.682054    1.777220    1.777323   -0.098455   -0.037463    0.086002
   13.700000    1.504165    1.876629    1.637892   -0.090482    0.049661    0.012342
   13.800000    1.331357    1.688376    1.555364   -0.057224    0.106475   -0.015211
   13.900000    1.266223    1.496868    1.426638   -0.062613    0.115741   -0.020008
   14.000000    1.332373    1.641580    1.470113   -0.064599    0.155551   -0.034102
   14.100000    1.166880    1.384437    1.309290   -0.044822    0.102292   -0.038431
   14.200000    1.133717    1.363759    1.233609   -0.073314    0.144336   -0.080800
   14.300000    1.084829    1.261203    1.181607   -0.058386    0.163416   -0.091169
   14.400000    0.973348    1.177869    1.087278   -0.030805    0.123950   -0.018834
   14.500000    0.979715    1.154791    1.045077   -0.031228    0.118356   -0.023504
   14.600000    0.947550    1.147997    1.051522   -0.000025    0.111989   -0.016571
   14.700000    0.928712    1.054693    0.990213   -0.002683    0.066036   -0.040210
   14.800000    0.834280    1.011750    0.902158   -0.005818    0.076286   -0.029021
   14.900000    0.772483    0.959036    0.872504   -0.018137    0.072670   -0.049838
   15.000000    0.785841    0.961569    0.798495   -0.031285    0.048278   -0.043569
   15.100000    0.748818    0.920025    0.717170   -0.016421    0.030256   -0.023557
   15.200000    0.692088    0.879941    0.695040   -0.025579    0.036982   -0.020427
   15.300000    0.643577    0.800222    0.663293   -0.023245    0.017493   -0.015197
   15.400000    0.645657    0.737853    0.646478   -0.041272    0.014480   -0.015229
   15.500000    0.662242    0.697671    0.654360   -0.007469    0.029837   -0.017752
   15.600000    0.676348    0.679973    0.658653    0.002516    0.036320   -0.001041
   15.700000    0.672165    0.686370    0.658642   -0.003141    0.019230    0.000056
   15.800000    0.692875    0.677829    0.676806   -0.016633    0.037029   -0.010556
   15.900000    0.671128    0.652044    0.672457   -0.014005    0.028466   -0.020838
   16.000000    0.687954    0.658669    0.658140   -0.013060    0.025857   -0.013257
   16.100000    0.684535    0.646369    0.656155   -0.023948    0.017554   -0.015548
   16.200000    0.631089    0.610641    0.637509   -0.024350    0.017471   -0.010525
   16.300000    0.632355    0.605203    0.627658   -0.012672    0.003928   -0.006380
   16.400000    0.632139    0.614851    0.628735   -0.003611    0.008054   -0.004865
   16.500000    0.614049    0.623262    0.623480    0.003867    0.009620   -0.010890
   16.600000    0.603492    0.636433    0.621268    0.002117    0.002631   -0.006820
   16.700000    0.598163    0.625270    0.609365    0.009599   -0.003666   -0.020257
   16.800000    0.588797    0.613367    0.591308   -0.001367    0.007082   -0.020021
   16.900000    0.574561    0.600407    0.590217    0.009038    0.005024   -0.018561
   17.000000    0.573306    0.591473    0.605608    0.010895    0.004261   -0.015516
   17.100000    0.576828    0.604133    0.623576    0.017272    0.004690   -0.021580
   17.200000    0.574338    0.613836    0.630289    0.017402    0.002594   -0.016836
   17.300000    0.605520    0.643409    0.667592    0.006413    0.004215   -0.027358
   17.400000    0.624584    0.663573    0.694563    0.010678   -0.013697   -0.028622
   17.500000    0.638774    0.680620    0.711568    0.020849   -0.024612   -0.028718
   18.000000    0.758750    0.800918    0.740807    0.004802   -0.018729   -0.018688
   18.500000    0.840343    0.812087    0.796648   -0.025423    0.006763    0.005087
   19.000000    0.893856    0.897020    0.872906   -0.014018    0.028611   -0.008332
   19.500000    0.865411    0.885067    0.893710   -0.004062    0.026076   -0.023295
   20.000000    0.913805    0.950957    0.957084    0.010274    0.034040   -0.005699
   20.500000    0.911066    0.938534    0.997093   -0.006582    0.045529   -0.004560
   21.000000    0.984177    0.952000    1.025614   -0.003801    0.025520   -0.021184
   21.500000    0.902916    0.980171    0.965239   -0.021657   -0.024964    0.009450
   22.000000    1.028489    1.223297    1.317876   -0.031305    0.053925    0.170709
   22.500000    1.081291    1.157229    1.008748   -0.005089   -0.006470   -0.016991
   23.000000    1.813980    1.095645    1.596453   -0.173615   -0.069520    0.373765
```

Every transition under 30 eV was moved up by the 1.561 eV that brings the gap to HSE06's, with its dipole kept, and ε₁ was found again. That takes the mean static permittivity from 2.46 to 2.32, with principal values from 2.28 to 2.36.

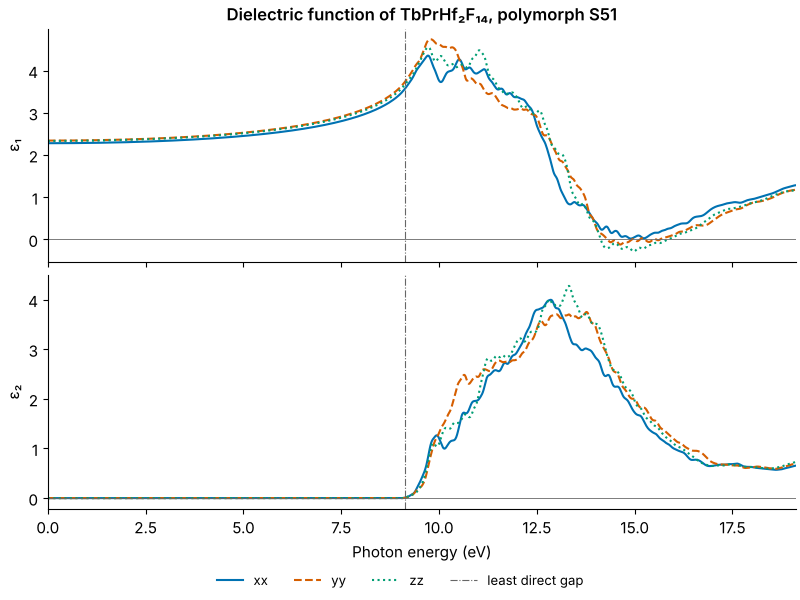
The real (top) and imaginary (bottom) diagonal parts of the dielectric tensor from independent transitions in r²SCAN+rVV10, moved up by 1.56 eV to HSE06's gap, smoothed by 0.05 eV.

The table gives the tensor that results, in the axes above, each value as a mean over 0.02 eV. The complex index is n + ik = √ε, the absorption coefficient is α = 4πk/λ, and the reflectance face on is |(√ε − 1)/(√ε + 1)|². In the table n, k and α are those of the mean of the tensor's diagonal, and R is the mean over its three principal polarisations.

| Energy (eV) | ε₁ xx | ε₁ yy | ε₁ zz | ε₁ xy | ε₁ xz | ε₁ yz | ε₂ xx | ε₂ yy | ε₂ zz | ε₂ xy | ε₂ xz | ε₂ yz | n | k | α (1/µm) | R (%) |
| --- | --- | --- | --- | --- | --- | --- | --- | --- | --- | --- | --- | --- | --- | --- | --- | --- |
| 0.0 | 2.28 | 2.34 | 2.33 | 0.00 | -0.01 | -0.02 | 0.00 | 0.00 | 0.00 | 0.00 | 0.00 | 0.00 | 1.522 | 0.000 | 0.00 | 4.3 |
| 0.5 | 2.28 | 2.34 | 2.33 | 0.00 | -0.01 | -0.02 | 0.00 | 0.00 | 0.00 | 0.00 | 0.00 | 0.00 | 1.523 | 0.000 | 0.00 | 4.3 |
| 1.0 | 2.29 | 2.35 | 2.34 | 0.00 | -0.01 | -0.02 | 0.00 | 0.00 | 0.00 | 0.00 | 0.00 | 0.00 | 1.524 | 0.000 | 0.00 | 4.3 |
| 1.5 | 2.29 | 2.36 | 2.35 | 0.00 | -0.01 | -0.02 | 0.00 | 0.00 | 0.00 | 0.00 | 0.00 | 0.00 | 1.527 | 0.000 | 0.00 | 4.3 |
| 2.0 | 2.30 | 2.37 | 2.36 | 0.00 | -0.01 | -0.02 | 0.00 | 0.00 | 0.00 | 0.00 | 0.00 | 0.00 | 1.531 | 0.000 | 0.00 | 4.4 |
| 2.5 | 2.32 | 2.38 | 2.37 | 0.00 | -0.01 | -0.02 | 0.00 | 0.00 | 0.00 | 0.00 | 0.00 | 0.00 | 1.535 | 0.000 | 0.00 | 4.5 |
| 3.0 | 2.33 | 2.40 | 2.39 | 0.00 | -0.01 | -0.02 | 0.00 | 0.00 | 0.00 | 0.00 | 0.00 | 0.00 | 1.541 | 0.000 | 0.00 | 4.5 |
| 3.5 | 2.36 | 2.42 | 2.41 | 0.00 | -0.01 | -0.02 | 0.00 | 0.00 | 0.00 | 0.00 | 0.00 | 0.00 | 1.549 | 0.000 | 0.00 | 4.6 |
| 4.0 | 2.38 | 2.45 | 2.44 | 0.00 | -0.01 | -0.02 | 0.00 | 0.00 | 0.00 | 0.00 | 0.00 | 0.00 | 1.557 | 0.000 | 0.00 | 4.8 |
| 4.5 | 2.41 | 2.49 | 2.47 | 0.01 | -0.01 | -0.02 | 0.00 | 0.00 | 0.00 | 0.00 | 0.00 | 0.00 | 1.568 | 0.000 | 0.00 | 4.9 |
| 5.0 | 2.45 | 2.53 | 2.51 | 0.01 | -0.01 | -0.02 | 0.00 | 0.00 | 0.00 | 0.00 | 0.00 | 0.00 | 1.580 | 0.000 | 0.00 | 5.1 |
| 5.5 | 2.50 | 2.58 | 2.56 | 0.01 | -0.02 | -0.02 | 0.00 | 0.00 | 0.00 | 0.00 | 0.00 | 0.00 | 1.595 | 0.000 | 0.00 | 5.3 |
| 6.0 | 2.55 | 2.64 | 2.62 | 0.01 | -0.02 | -0.02 | 0.00 | 0.00 | 0.00 | 0.00 | 0.00 | 0.00 | 1.613 | 0.000 | 0.00 | 5.5 |
| 6.5 | 2.62 | 2.71 | 2.69 | 0.01 | -0.02 | -0.02 | 0.00 | 0.00 | 0.00 | 0.00 | 0.00 | 0.00 | 1.634 | 0.000 | 0.00 | 5.8 |
| 7.0 | 2.70 | 2.80 | 2.78 | 0.01 | -0.02 | -0.02 | 0.00 | 0.00 | 0.00 | 0.00 | 0.00 | 0.00 | 1.660 | 0.000 | 0.00 | 6.2 |
| 7.5 | 2.80 | 2.91 | 2.88 | 0.01 | -0.02 | -0.02 | 0.00 | 0.00 | 0.00 | 0.00 | 0.00 | 0.00 | 1.693 | 0.000 | 0.00 | 6.6 |
| 8.0 | 2.94 | 3.06 | 3.02 | 0.01 | -0.02 | -0.02 | 0.00 | 0.00 | 0.00 | 0.00 | 0.00 | 0.00 | 1.734 | 0.000 | 0.00 | 7.2 |
| 8.2 | 3.00 | 3.13 | 3.10 | 0.01 | -0.03 | -0.02 | 0.00 | 0.00 | 0.00 | 0.00 | 0.00 | 0.00 | 1.754 | 0.000 | 0.00 | 7.5 |
| 8.3 | 3.04 | 3.17 | 3.13 | 0.01 | -0.03 | -0.02 | 0.00 | 0.00 | 0.00 | 0.00 | 0.00 | 0.00 | 1.765 | 0.000 | 0.00 | 7.7 |
| 8.4 | 3.08 | 3.22 | 3.18 | 0.01 | -0.03 | -0.02 | 0.00 | 0.00 | 0.00 | 0.00 | 0.00 | 0.00 | 1.777 | 0.000 | 0.00 | 7.8 |
| 8.5 | 3.13 | 3.26 | 3.22 | 0.01 | -0.03 | -0.02 | 0.00 | 0.00 | 0.00 | 0.00 | 0.00 | 0.00 | 1.790 | 0.000 | 0.00 | 8.0 |
| 8.6 | 3.17 | 3.32 | 3.27 | 0.01 | -0.03 | -0.02 | 0.00 | 0.00 | 0.00 | 0.00 | 0.00 | 0.00 | 1.804 | 0.000 | 0.00 | 8.2 |
| 8.7 | 3.23 | 3.38 | 3.33 | 0.01 | -0.03 | -0.02 | 0.00 | 0.00 | 0.00 | 0.00 | 0.00 | 0.00 | 1.819 | 0.000 | 0.00 | 8.4 |
| 8.8 | 3.29 | 3.44 | 3.39 | 0.01 | -0.03 | -0.02 | 0.00 | 0.00 | 0.00 | 0.00 | 0.00 | 0.00 | 1.836 | 0.000 | 0.00 | 8.7 |
| 8.9 | 3.36 | 3.51 | 3.46 | 0.01 | -0.03 | -0.02 | 0.00 | 0.00 | 0.00 | 0.00 | 0.00 | 0.00 | 1.855 | 0.000 | 0.00 | 9.0 |
| 9.0 | 3.43 | 3.60 | 3.54 | 0.00 | -0.03 | -0.02 | 0.00 | 0.00 | 0.00 | 0.00 | 0.00 | 0.00 | 1.877 | 0.000 | 0.00 | 9.3 |
| 9.1 | 3.53 | 3.70 | 3.63 | 0.00 | -0.03 | -0.02 | 0.00 | 0.00 | 0.00 | 0.00 | 0.00 | 0.00 | 1.903 | 0.000 | 0.00 | 9.7 |
| 9.2 | 3.65 | 3.82 | 3.75 | -0.01 | -0.02 | -0.02 | 0.02 | 0.02 | 0.03 | 0.00 | 0.01 | -0.01 | 1.934 | 0.006 | 0.53 | 10.1 |
| 9.3 | 3.78 | 3.96 | 3.86 | 0.01 | -0.05 | 0.02 | 0.08 | 0.05 | 0.07 | -0.03 | 0.05 | -0.02 | 1.966 | 0.017 | 1.56 | 10.6 |
| 9.4 | 4.00 | 4.14 | 4.02 | 0.03 | -0.09 | -0.01 | 0.10 | 0.10 | 0.08 | -0.01 | 0.02 | 0.01 | 2.014 | 0.023 | 2.23 | 11.3 |
| 9.5 | 4.08 | 4.17 | 4.18 | 0.00 | -0.06 | 0.02 | 0.28 | 0.19 | 0.24 | 0.00 | 0.01 | 0.00 | 2.037 | 0.059 | 5.64 | 11.7 |
| 9.6 | 4.19 | 4.46 | 4.43 | -0.01 | -0.07 | 0.03 | 0.49 | 0.27 | 0.34 | 0.02 | -0.01 | -0.01 | 2.090 | 0.088 | 8.53 | 12.5 |
| 9.7 | 4.38 | 4.76 | 4.57 | 0.01 | -0.09 | 0.09 | 0.71 | 0.52 | 0.64 | 0.00 | 0.00 | 0.00 | 2.143 | 0.146 | 14.36 | 13.4 |
| 9.8 | 4.22 | 4.81 | 4.51 | -0.09 | -0.17 | 0.19 | 1.18 | 0.87 | 1.15 | -0.05 | -0.13 | 0.01 | 2.140 | 0.249 | 24.75 | 13.7 |
| 9.9 | 4.10 | 4.66 | 4.15 | 0.02 | 0.03 | 0.25 | 1.18 | 1.18 | 1.07 | -0.12 | 0.02 | 0.12 | 2.092 | 0.273 | 27.44 | 13.1 |
| 10.0 | 3.70 | 4.68 | 4.36 | 0.01 | -0.08 | 0.15 | 1.15 | 1.29 | 0.99 | 0.00 | -0.14 | 0.17 | 2.079 | 0.275 | 27.92 | 13.0 |
| 10.1 | 3.71 | 4.43 | 4.31 | 0.05 | -0.09 | 0.01 | 0.91 | 1.44 | 1.23 | -0.14 | -0.07 | 0.52 | 2.058 | 0.291 | 29.76 | 12.8 |
| 10.2 | 3.97 | 4.54 | 4.04 | 0.17 | -0.03 | -0.33 | 1.13 | 1.73 | 1.45 | -0.08 | -0.08 | 0.51 | 2.075 | 0.346 | 35.72 | 13.5 |
| 10.3 | 4.01 | 4.57 | 4.10 | 0.25 | -0.09 | -0.29 | 1.13 | 1.63 | 1.31 | -0.08 | -0.25 | 0.16 | 2.081 | 0.326 | 34.03 | 13.3 |
| 10.4 | 4.05 | 4.50 | 3.95 | 0.23 | 0.07 | -0.33 | 1.21 | 2.10 | 1.60 | 0.14 | -0.13 | 0.38 | 2.078 | 0.394 | 41.56 | 13.8 |
| 10.5 | 4.31 | 4.23 | 4.06 | 0.00 | 0.18 | -0.38 | 1.31 | 2.42 | 1.50 | 0.18 | -0.03 | 0.08 | 2.091 | 0.417 | 44.43 | 14.1 |
| 10.6 | 4.23 | 4.11 | 4.19 | 0.01 | 0.06 | -0.36 | 1.81 | 2.37 | 1.63 | 0.01 | 0.10 | 0.15 | 2.095 | 0.462 | 49.67 | 14.5 |
| 10.7 | 4.03 | 3.51 | 4.02 | 0.13 | -0.13 | -0.23 | 1.71 | 2.51 | 1.72 | -0.06 | 0.07 | 0.00 | 2.023 | 0.490 | 53.09 | 13.9 |
| 10.8 | 4.14 | 3.85 | 4.17 | -0.05 | -0.03 | -0.37 | 1.88 | 2.54 | 1.65 | 0.13 | 0.05 | 0.17 | 2.071 | 0.488 | 53.46 | 14.5 |
| 10.9 | 3.94 | 3.76 | 4.28 | -0.02 | -0.08 | -0.45 | 1.93 | 2.41 | 1.89 | 0.02 | 0.02 | 0.02 | 2.061 | 0.504 | 55.69 | 14.4 |
| 11.0 | 3.89 | 3.55 | 4.53 | 0.03 | -0.21 | -0.46 | 1.87 | 2.24 | 1.91 | 0.05 | -0.01 | 0.14 | 2.056 | 0.488 | 54.40 | 14.3 |
| 11.1 | 3.93 | 3.62 | 4.33 | -0.07 | -0.17 | -0.64 | 2.07 | 2.60 | 2.29 | 0.09 | -0.09 | 0.02 | 2.067 | 0.560 | 63.05 | 15.1 |
| 11.2 | 4.16 | 3.56 | 4.30 | -0.05 | -0.09 | -0.53 | 2.41 | 2.53 | 2.81 | 0.12 | -0.20 | -0.41 | 2.095 | 0.617 | 70.00 | 15.8 |
| 11.3 | 3.80 | 3.47 | 3.80 | -0.05 | 0.05 | -0.49 | 2.46 | 2.56 | 2.73 | 0.01 | -0.20 | -0.20 | 2.024 | 0.638 | 73.08 | 15.2 |
| 11.4 | 3.59 | 3.45 | 3.80 | -0.12 | 0.16 | -0.42 | 2.52 | 2.66 | 2.77 | -0.06 | -0.02 | -0.48 | 2.012 | 0.658 | 76.08 | 15.3 |
| 11.5 | 3.42 | 3.29 | 3.52 | 0.16 | -0.08 | -0.19 | 2.51 | 2.63 | 2.88 | -0.20 | 0.00 | -0.45 | 1.968 | 0.679 | 79.19 | 15.1 |
| 11.6 | 3.55 | 3.17 | 3.62 | 0.20 | -0.04 | -0.24 | 2.55 | 2.77 | 2.97 | -0.02 | -0.11 | -0.47 | 1.984 | 0.697 | 81.90 | 15.4 |
| 11.7 | 3.37 | 3.18 | 3.45 | 0.27 | -0.03 | -0.24 | 2.76 | 2.77 | 2.76 | 0.00 | -0.04 | -0.34 | 1.957 | 0.705 | 83.62 | 15.3 |
| 11.8 | 3.56 | 3.14 | 3.40 | 0.20 | -0.06 | -0.19 | 2.72 | 2.66 | 2.87 | 0.21 | -0.19 | -0.47 | 1.964 | 0.701 | 83.78 | 15.2 |
| 11.9 | 3.26 | 2.96 | 3.41 | 0.06 | 0.15 | 0.01 | 2.85 | 2.77 | 2.96 | 0.01 | -0.10 | -0.44 | 1.937 | 0.738 | 89.06 | 15.5 |
| 12.0 | 3.38 | 3.02 | 3.29 | 0.22 | -0.05 | 0.04 | 3.00 | 2.91 | 3.26 | 0.13 | -0.10 | -0.52 | 1.960 | 0.780 | 94.82 | 16.3 |
| 12.1 | 3.28 | 3.15 | 3.07 | 0.17 | 0.06 | 0.11 | 3.12 | 2.87 | 3.31 | 0.26 | -0.17 | -0.49 | 1.949 | 0.795 | 97.49 | 16.5 |
| 12.2 | 3.33 | 3.09 | 3.18 | 0.08 | 0.17 | 0.07 | 3.28 | 2.87 | 3.09 | 0.31 | -0.03 | -0.27 | 1.954 | 0.788 | 97.46 | 16.4 |
| 12.3 | 3.14 | 3.00 | 3.11 | -0.06 | 0.05 | 0.08 | 3.41 | 3.23 | 3.34 | 0.32 | -0.03 | -0.43 | 1.952 | 0.852 | 106.24 | 17.3 |
| 12.4 | 3.08 | 2.98 | 2.97 | -0.17 | -0.02 | 0.18 | 3.67 | 3.21 | 3.29 | 0.19 | 0.06 | -0.26 | 1.942 | 0.872 | 109.65 | 17.6 |
| 12.5 | 2.64 | 2.91 | 2.94 | -0.01 | -0.09 | 0.08 | 3.88 | 3.59 | 3.46 | 0.24 | -0.01 | -0.34 | 1.930 | 0.944 | 119.60 | 18.6 |
| 12.6 | 2.49 | 2.63 | 3.19 | -0.20 | -0.07 | -0.02 | 3.87 | 3.61 | 3.57 | 0.21 | -0.20 | -0.28 | 1.921 | 0.959 | 122.52 | 18.8 |
| 12.7 | 2.33 | 2.41 | 2.66 | -0.23 | -0.03 | 0.10 | 3.84 | 3.35 | 3.81 | 0.07 | -0.11 | -0.31 | 1.856 | 0.988 | 127.22 | 18.7 |
| 12.8 | 1.96 | 2.45 | 2.52 | -0.21 | 0.01 | 0.21 | 4.16 | 3.68 | 4.22 | -0.01 | -0.33 | -0.38 | 1.864 | 1.078 | 139.83 | 20.4 |
| 12.9 | 1.64 | 2.18 | 2.20 | -0.07 | 0.21 | 0.33 | 4.15 | 3.66 | 4.00 | 0.06 | -0.19 | -0.19 | 1.793 | 1.098 | 143.59 | 20.5 |
| 13.0 | 1.54 | 2.08 | 2.15 | -0.08 | 0.22 | 0.24 | 3.68 | 3.62 | 3.90 | 0.13 | -0.14 | -0.29 | 1.750 | 1.067 | 140.55 | 19.6 |
| 13.1 | 1.13 | 1.84 | 2.03 | -0.13 | 0.20 | 0.29 | 3.68 | 3.48 | 3.75 | 0.07 | 0.12 | -0.17 | 1.683 | 1.080 | 143.34 | 19.8 |
| 13.2 | 1.07 | 1.84 | 1.98 | -0.29 | 0.06 | 0.27 | 3.60 | 3.85 | 4.13 | -0.04 | -0.08 | -0.22 | 1.706 | 1.131 | 151.33 | 20.9 |
| 13.3 | 0.83 | 1.80 | 1.70 | -0.14 | 0.13 | 0.12 | 3.28 | 3.74 | 4.29 | -0.03 | 0.02 | -0.20 | 1.656 | 1.138 | 153.35 | 20.9 |
| 13.4 | 0.70 | 1.38 | 0.89 | -0.18 | 0.01 | 0.25 | 3.01 | 3.49 | 4.03 | 0.04 | 0.01 | -0.17 | 1.523 | 1.153 | 156.54 | 20.9 |
| 13.5 | 0.81 | 1.21 | 0.94 | -0.14 | 0.01 | 0.30 | 3.03 | 3.64 | 3.87 | -0.03 | 0.04 | -0.25 | 1.522 | 1.154 | 157.85 | 20.9 |
| 13.6 | 0.79 | 1.27 | 0.70 | -0.18 | -0.07 | 0.34 | 3.02 | 3.68 | 3.82 | -0.15 | -0.07 | 0.04 | 1.508 | 1.163 | 160.29 | 21.2 |
| 13.7 | 0.90 | 1.03 | 0.91 | 0.05 | 0.11 | 0.12 | 2.99 | 3.55 | 3.70 | -0.02 | -0.08 | 0.07 | 1.498 | 1.139 | 158.12 | 20.5 |
| 13.8 | 0.69 | 0.75 | 0.67 | -0.04 | 0.06 | 0.26 | 2.96 | 3.69 | 3.60 | 0.02 | -0.03 | 0.12 | 1.448 | 1.180 | 165.06 | 21.6 |
| 13.9 | 0.56 | 0.62 | 0.44 | -0.10 | 0.23 | 0.11 | 2.91 | 3.43 | 3.40 | -0.16 | -0.01 | 0.03 | 1.384 | 1.172 | 165.15 | 21.6 |
| 14.0 | 0.41 | 0.26 | 0.40 | -0.03 | 0.15 | 0.11 | 2.90 | 3.57 | 3.52 | -0.08 | 0.10 | 0.01 | 1.362 | 1.223 | 173.54 | 23.0 |
| 14.1 | 0.26 | 0.11 | 0.07 | -0.03 | 0.09 | 0.18 | 2.85 | 3.29 | 3.55 | -0.09 | 0.19 | -0.17 | 1.300 | 1.242 | 177.44 | 23.8 |
| 14.2 | 0.22 | 0.01 | -0.22 | 0.06 | -0.05 | 0.18 | 2.40 | 3.05 | 3.17 | -0.15 | 0.15 | -0.10 | 1.199 | 1.198 | 172.41 | 23.3 |
| 14.3 | 0.43 | 0.06 | -0.18 | -0.02 | -0.05 | 0.19 | 2.46 | 2.83 | 2.76 | -0.02 | 0.01 | 0.06 | 1.180 | 1.137 | 164.74 | 22.0 |
| 14.4 | 0.05 | -0.03 | -0.13 | -0.06 | -0.06 | 0.20 | 2.28 | 2.59 | 2.51 | -0.02 | -0.01 | 0.01 | 1.101 | 1.117 | 163.01 | 22.3 |
| 14.5 | 0.21 | 0.09 | -0.04 | -0.05 | 0.02 | 0.19 | 2.24 | 2.58 | 2.58 | -0.09 | 0.01 | 0.01 | 1.131 | 1.090 | 160.23 | 21.1 |
| 14.6 | 0.12 | -0.15 | -0.17 | 0.04 | 0.00 | 0.24 | 2.30 | 2.48 | 2.60 | -0.05 | 0.06 | 0.01 | 1.095 | 1.123 | 166.17 | 22.5 |
| 14.7 | 0.06 | -0.07 | -0.28 | -0.02 | -0.06 | 0.18 | 2.06 | 2.23 | 2.35 | 0.01 | 0.05 | 0.08 | 1.030 | 1.074 | 160.09 | 22.0 |
| 14.8 | 0.10 | -0.09 | -0.19 | -0.04 | 0.00 | 0.12 | 2.04 | 2.19 | 2.28 | 0.01 | 0.00 | 0.08 | 1.027 | 1.056 | 158.40 | 21.4 |
| 14.9 | 0.01 | -0.01 | -0.22 | -0.04 | -0.05 | 0.07 | 1.89 | 2.04 | 2.27 | -0.03 | 0.05 | 0.05 | 0.998 | 1.034 | 156.13 | 21.1 |
| 15.0 | 0.05 | 0.02 | -0.36 | -0.06 | 0.03 | 0.11 | 1.69 | 2.03 | 1.93 | -0.04 | 0.00 | -0.02 | 0.945 | 0.997 | 151.51 | 20.9 |
| 15.1 | 0.13 | -0.04 | -0.16 | -0.06 | 0.02 | 0.14 | 1.66 | 1.83 | 1.84 | -0.04 | 0.04 | -0.01 | 0.937 | 0.948 | 145.14 | 19.5 |
| 15.2 | -0.02 | 0.03 | -0.28 | -0.05 | -0.09 | 0.19 | 1.63 | 1.81 | 1.77 | -0.09 | -0.01 | 0.04 | 0.908 | 0.956 | 147.31 | 20.5 |
| 15.3 | 0.04 | -0.06 | -0.16 | -0.02 | -0.03 | 0.18 | 1.48 | 1.79 | 1.62 | -0.11 | 0.00 | 0.08 | 0.886 | 0.919 | 142.52 | 19.7 |
| 15.4 | 0.11 | -0.11 | -0.16 | 0.00 | -0.06 | 0.14 | 1.37 | 1.62 | 1.56 | -0.10 | -0.02 | 0.09 | 0.856 | 0.885 | 138.09 | 19.1 |
| 15.5 | 0.17 | 0.03 | -0.10 | 0.01 | -0.04 | 0.14 | 1.32 | 1.55 | 1.46 | -0.08 | -0.01 | 0.13 | 0.860 | 0.839 | 131.88 | 17.6 |
| 15.6 | 0.13 | -0.07 | -0.09 | 0.02 | -0.04 | 0.08 | 1.24 | 1.48 | 1.44 | -0.04 | -0.04 | 0.15 | 0.830 | 0.837 | 132.30 | 18.1 |
| 15.7 | 0.23 | 0.05 | -0.05 | 0.01 | -0.05 | 0.10 | 1.19 | 1.40 | 1.32 | -0.06 | -0.05 | 0.12 | 0.831 | 0.784 | 124.73 | 16.4 |
| 15.8 | 0.25 | 0.06 | -0.01 | 0.03 | -0.02 | 0.09 | 1.08 | 1.32 | 1.21 | -0.04 | -0.08 | 0.15 | 0.810 | 0.745 | 119.24 | 15.7 |
| 15.9 | 0.25 | 0.08 | 0.01 | 0.04 | 0.03 | 0.01 | 1.09 | 1.28 | 1.18 | -0.05 | -0.08 | 0.14 | 0.807 | 0.732 | 118.02 | 15.1 |
| 16.0 | 0.31 | 0.12 | 0.05 | 0.04 | 0.01 | 0.00 | 1.00 | 1.21 | 1.10 | -0.02 | -0.03 | 0.12 | 0.798 | 0.691 | 112.11 | 14.1 |
| 16.1 | 0.34 | 0.16 | 0.11 | 0.05 | 0.02 | 0.00 | 0.96 | 1.10 | 1.03 | -0.02 | -0.03 | 0.10 | 0.792 | 0.650 | 106.14 | 12.9 |
| 16.2 | 0.39 | 0.17 | 0.14 | 0.02 | 0.00 | -0.03 | 0.94 | 1.12 | 1.01 | 0.00 | -0.03 | 0.09 | 0.801 | 0.639 | 104.93 | 12.3 |
| 16.3 | 0.37 | 0.22 | 0.16 | 0.01 | 0.00 | -0.01 | 0.89 | 1.02 | 0.95 | 0.00 | -0.03 | 0.05 | 0.786 | 0.607 | 100.27 | 11.7 |
| 16.4 | 0.41 | 0.26 | 0.20 | 0.01 | 0.01 | -0.01 | 0.78 | 0.99 | 0.89 | -0.01 | -0.04 | 0.08 | 0.782 | 0.568 | 94.39 | 10.6 |
| 16.5 | 0.52 | 0.33 | 0.24 | 0.00 | 0.02 | -0.03 | 0.77 | 0.95 | 0.83 | -0.01 | -0.05 | 0.06 | 0.804 | 0.528 | 88.28 | 9.1 |
| 16.6 | 0.55 | 0.35 | 0.28 | 0.01 | 0.03 | -0.03 | 0.78 | 0.95 | 0.75 | -0.02 | -0.04 | 0.03 | 0.810 | 0.511 | 86.03 | 8.6 |
| 16.7 | 0.55 | 0.33 | 0.37 | 0.01 | 0.03 | -0.01 | 0.74 | 0.92 | 0.71 | -0.02 | -0.02 | 0.03 | 0.809 | 0.488 | 82.65 | 7.9 |
| 16.8 | 0.59 | 0.33 | 0.42 | 0.02 | 0.03 | -0.02 | 0.67 | 0.85 | 0.68 | -0.03 | -0.02 | 0.03 | 0.809 | 0.454 | 77.37 | 7.1 |
| 16.9 | 0.68 | 0.37 | 0.49 | 0.01 | 0.03 | -0.01 | 0.64 | 0.76 | 0.65 | -0.03 | -0.01 | 0.01 | 0.827 | 0.413 | 70.83 | 6.0 |
| 17.0 | 0.74 | 0.44 | 0.56 | 0.04 | 0.02 | 0.01 | 0.65 | 0.72 | 0.65 | -0.03 | -0.02 | 0.02 | 0.858 | 0.391 | 67.39 | 5.0 |
| 17.1 | 0.78 | 0.51 | 0.62 | 0.03 | 0.03 | 0.01 | 0.67 | 0.69 | 0.66 | 0.00 | 0.00 | 0.04 | 0.884 | 0.381 | 66.08 | 4.5 |
| 17.2 | 0.81 | 0.58 | 0.65 | 0.01 | 0.02 | -0.01 | 0.68 | 0.67 | 0.65 | 0.00 | 0.00 | 0.03 | 0.903 | 0.370 | 64.46 | 4.0 |
| 17.3 | 0.84 | 0.61 | 0.70 | 0.00 | 0.00 | 0.01 | 0.66 | 0.67 | 0.66 | 0.00 | -0.01 | 0.02 | 0.921 | 0.361 | 63.25 | 3.7 |
| 17.4 | 0.86 | 0.65 | 0.73 | 0.01 | 0.01 | 0.00 | 0.68 | 0.67 | 0.68 | -0.01 | -0.01 | 0.03 | 0.936 | 0.361 | 63.74 | 3.5 |
| 17.5 | 0.88 | 0.69 | 0.73 | 0.01 | 0.01 | -0.01 | 0.68 | 0.66 | 0.67 | -0.02 | -0.02 | 0.02 | 0.945 | 0.355 | 62.95 | 3.4 |
| 17.6 | 0.89 | 0.72 | 0.76 | 0.01 | 0.02 | -0.01 | 0.71 | 0.66 | 0.66 | -0.02 | -0.01 | 0.02 | 0.956 | 0.353 | 63.06 | 3.3 |
| 17.7 | 0.86 | 0.72 | 0.77 | 0.02 | 0.02 | -0.01 | 0.68 | 0.65 | 0.65 | -0.02 | -0.02 | 0.01 | 0.952 | 0.346 | 62.06 | 3.1 |
| 17.8 | 0.90 | 0.77 | 0.80 | 0.03 | 0.02 | -0.01 | 0.63 | 0.61 | 0.64 | -0.02 | -0.01 | 0.02 | 0.965 | 0.324 | 58.54 | 2.7 |
| 17.9 | 0.94 | 0.83 | 0.84 | 0.04 | 0.01 | 0.00 | 0.63 | 0.61 | 0.63 | -0.02 | -0.01 | 0.00 | 0.985 | 0.318 | 57.61 | 2.5 |
| 18.0 | 0.95 | 0.87 | 0.87 | 0.04 | 0.01 | 0.00 | 0.63 | 0.62 | 0.63 | 0.00 | 0.00 | 0.01 | 0.997 | 0.315 | 57.41 | 2.4 |
| 18.1 | 0.98 | 0.89 | 0.89 | 0.03 | 0.01 | 0.00 | 0.61 | 0.64 | 0.62 | 0.01 | -0.01 | 0.01 | 1.007 | 0.308 | 56.52 | 2.3 |
| 18.2 | 1.00 | 0.90 | 0.91 | 0.03 | 0.00 | 0.00 | 0.60 | 0.63 | 0.61 | 0.00 | -0.01 | 0.00 | 1.013 | 0.304 | 56.03 | 2.3 |
| 18.3 | 1.03 | 0.92 | 0.94 | 0.02 | 0.01 | 0.01 | 0.59 | 0.62 | 0.60 | 0.01 | -0.02 | 0.00 | 1.024 | 0.295 | 54.67 | 2.1 |
| 18.4 | 1.06 | 0.95 | 0.99 | 0.03 | 0.01 | 0.00 | 0.59 | 0.60 | 0.59 | 0.00 | -0.02 | 0.01 | 1.038 | 0.286 | 53.38 | 2.0 |
| 18.5 | 1.09 | 0.98 | 1.02 | 0.02 | 0.01 | 0.00 | 0.58 | 0.60 | 0.60 | 0.01 | -0.02 | 0.00 | 1.054 | 0.282 | 52.86 | 1.9 |
| 18.6 | 1.12 | 1.02 | 1.06 | 0.02 | 0.01 | 0.00 | 0.56 | 0.58 | 0.61 | 0.01 | -0.02 | 0.00 | 1.069 | 0.274 | 51.59 | 1.8 |
| 18.7 | 1.16 | 1.07 | 1.09 | 0.01 | 0.02 | 0.00 | 0.58 | 0.61 | 0.63 | 0.02 | -0.02 | 0.01 | 1.089 | 0.278 | 52.69 | 1.9 |
| 18.8 | 1.21 | 1.12 | 1.13 | 0.01 | 0.00 | 0.00 | 0.59 | 0.63 | 0.65 | 0.01 | -0.03 | 0.00 | 1.110 | 0.280 | 53.41 | 2.0 |
| 18.9 | 1.23 | 1.13 | 1.14 | 0.01 | 0.01 | -0.01 | 0.61 | 0.65 | 0.68 | 0.01 | -0.03 | 0.00 | 1.118 | 0.288 | 55.26 | 2.1 |
| 19.0 | 1.26 | 1.16 | 1.15 | 0.01 | 0.02 | -0.01 | 0.64 | 0.69 | 0.70 | 0.02 | -0.03 | -0.02 | 1.130 | 0.298 | 57.39 | 2.3 |
| 19.1 | 1.29 | 1.18 | 1.16 | 0.01 | 0.03 | 0.00 | 0.66 | 0.70 | 0.74 | 0.03 | -0.02 | -0.03 | 1.142 | 0.306 | 59.21 | 2.5 |
| 19.5 | 1.32 | 1.21 | 1.18 | -0.01 | 0.02 | 0.03 | 0.74 | 0.79 | 0.74 | 0.00 | -0.02 | -0.01 | 1.160 | 0.327 | 64.54 | 2.8 |
| 20.0 | 1.31 | 1.20 | 1.19 | -0.02 | 0.06 | 0.05 | 0.83 | 0.82 | 0.81 | -0.03 | -0.01 | 0.02 | 1.165 | 0.352 | 71.33 | 3.2 |
| 20.5 | 1.29 | 1.22 | 1.23 | 0.02 | 0.01 | 0.02 | 0.88 | 0.85 | 0.84 | 0.00 | 0.00 | 0.04 | 1.175 | 0.365 | 75.82 | 3.4 |
| 21.0 | 1.24 | 1.20 | 1.22 | 0.02 | -0.01 | 0.02 | 0.88 | 0.88 | 0.89 | -0.02 | -0.02 | 0.02 | 1.167 | 0.378 | 80.44 | 3.5 |
| 21.5 | 1.31 | 1.23 | 1.27 | 0.06 | 0.03 | -0.01 | 0.91 | 0.96 | 0.95 | -0.02 | -0.02 | 0.04 | 1.194 | 0.393 | 85.69 | 3.9 |
| 22.0 | 1.31 | 1.19 | 1.24 | -0.01 | 0.05 | -0.03 | 0.91 | 0.95 | 0.97 | 0.02 | -0.02 | 0.04 | 1.184 | 0.398 | 88.64 | 3.9 |
| 22.5 | 1.30 | 1.24 | 1.23 | 0.01 | 0.02 | -0.02 | 0.99 | 0.94 | 0.98 | -0.03 | -0.02 | 0.02 | 1.192 | 0.406 | 92.54 | 4.1 |
| 23.0 | 1.33 | 1.28 | 1.19 | 0.00 | 0.05 | -0.05 | 0.93 | 1.01 | 0.99 | -0.02 | 0.01 | 0.02 | 1.196 | 0.409 | 95.25 | 4.1 |
| 23.5 | 1.43 | 1.36 | 1.33 | 0.01 | 0.06 | -0.02 | 0.98 | 1.10 | 1.04 | -0.02 | 0.05 | -0.02 | 1.243 | 0.418 | 99.52 | 4.5 |
| 24.0 | 1.41 | 1.15 | 1.17 | 0.04 | 0.00 | 0.00 | 1.08 | 1.17 | 1.02 | -0.03 | 0.00 | 0.01 | 1.205 | 0.453 | 110.15 | 4.9 |
| 24.5 | 1.78 | 1.53 | 1.64 | -0.01 | 0.17 | 0.05 | 1.07 | 0.99 | 1.09 | 0.04 | 0.06 | 0.00 | 1.343 | 0.392 | 97.25 | 4.8 |
| 25.0 | 1.38 | 1.46 | 1.03 | 0.03 | -0.26 | -0.35 | 1.82 | 2.30 | 1.93 | -0.25 | 0.37 | -0.41 | 1.356 | 0.744 | 188.43 | 11.3 |

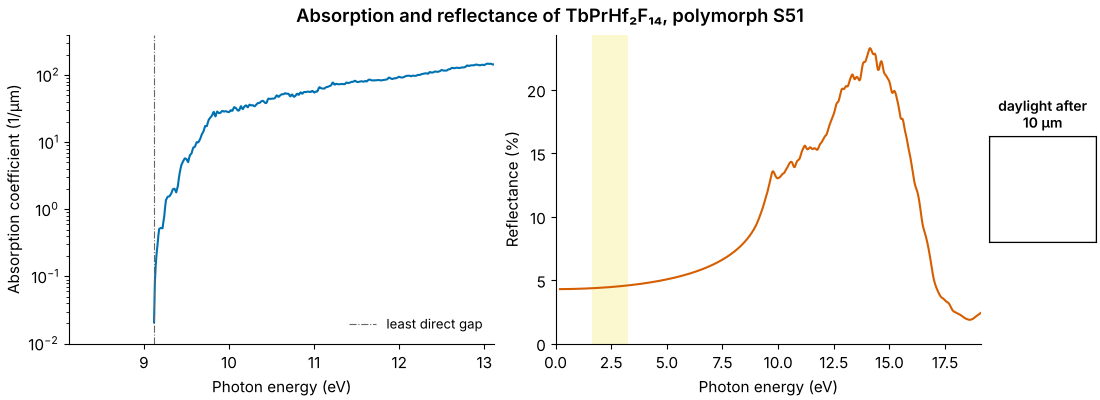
The absorption coefficient of the mean permittivity (left), and the reflectance face on as a mean over polarisations, smoothed by 0.05 eV (middle), moved up by 1.56 eV to HSE06's gap. Yellow marks the visible range. The square is the colour of daylight after 10 µm of the crystal, with no loss to reflection.

Daylight that has passed 10 µm of the crystal has the CIELAB coordinates L* 100, a* 0, b* 0, which is colourless. With no shift it has L* 100, a* 0, b* 0, which is colourless. Daylight and the eye are the CIE's standards, D65 and the observer of 1931.

These are the most prominent peaks of the mean ε₂ between bands below 19 eV, after smoothing by 0.1 eV. The shares are those of the transitions within 0.25 eV of each, by the shells on which they start and end.

| Energy (eV) | ε₂ | Largest shares |
| --- | --- | --- |
| 12.88 | 3.84 | F p → Hf d 26%, F p → Tb d 23% and F p → Pr d 23% |

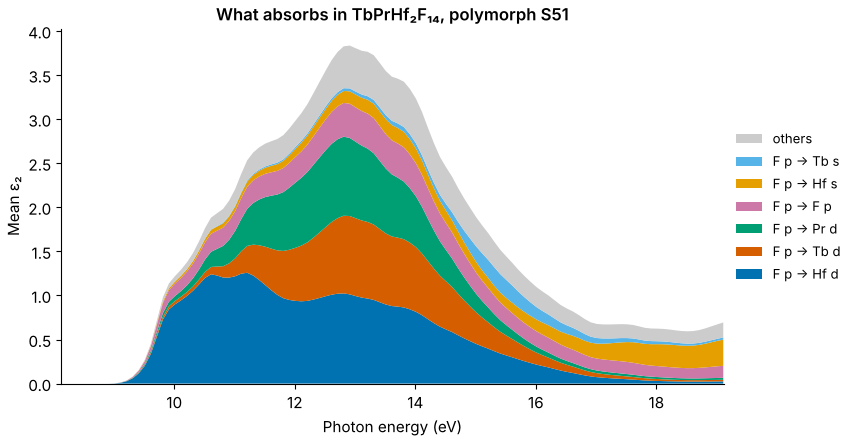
The mean ε₂, moved up by 1.56 eV to HSE06's gap, smoothed by 0.1 eV and split by the shells on which its transitions start and end. The shares are those at the coarser mesh's points, by the states' weights in the atoms' spheres.

#### Energy loss and films

A fast electron loses energy in proportion to −Im(1/ε), which peaks at a plasmon, where ε₁ passes through zero. A peak at which ε₁ stays far from zero comes from transitions between bands, and the main plasmon can lie above the range shown. Local fields, which are left out, move such peaks, and transitions above 30 eV count here only by their static part.

A free-standing film of thickness d passes the share |(1 − r²) e^(iδ) / (1 − r² e^(2iδ))|² of the light, with r = (√ε − 1)/(√ε + 1) and δ = 2π √ε d/λ. The table gives it in %, for the mean permittivity.

| Wavelength (nm) | 50 nm | 200 nm | 1000 nm |
| --- | --- | --- | --- |
| 193 | 94.6 | 81.7 | 97.6 |
| 248 | 84.4 | 82.0 | 89.6 |
| 355 | 83.6 | 90.5 | 89.4 |
| 405 | 85.3 | 83.4 | 85.1 |
| 486 | 87.9 | 90.4 | 87.7 |
| 589 | 90.7 | 99.7 | 93.7 |
| 656 | 92.1 | 99.2 | 87.3 |
| 1064 | 96.5 | 84.8 | 97.0 |
| 1550 | 98.3 | 85.6 | 99.8 |
| 2500 | 99.3 | 91.7 | 93.0 |

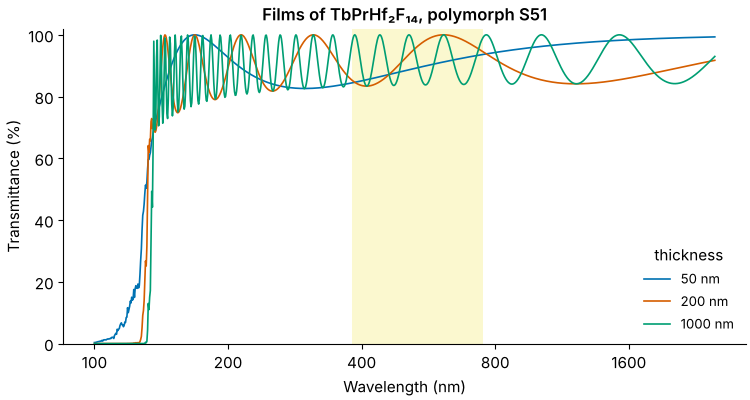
The transmittance of free-standing films of fine grains, with their interference fringes, moved up by 1.56 eV to HSE06's gap. Yellow marks the visible range.

#### Refractive index

Under the gap the principal indices are the roots of the tensor's eigenvalues, and the birefringence is the greatest less the least. The lattice's part, which lowers the index in the infrared, is left out.

| Wavelength (nm) | Least | Middle | Greatest | Mean | Birefringence |
| --- | --- | --- | --- | --- | --- |
| 193 | 1.613 | 1.632 | 1.647 | 1.631 | 0.034 |
| 248 | 1.565 | 1.582 | 1.595 | 1.580 | 0.030 |
| 355 | 1.534 | 1.549 | 1.562 | 1.548 | 0.028 |
| 405 | 1.528 | 1.543 | 1.555 | 1.542 | 0.028 |
| 486 | 1.522 | 1.537 | 1.549 | 1.536 | 0.027 |
| 589 | 1.518 | 1.532 | 1.544 | 1.531 | 0.027 |
| 656 | 1.516 | 1.531 | 1.542 | 1.530 | 0.027 |
| 1064 | 1.512 | 1.526 | 1.538 | 1.525 | 0.026 |
| 1550 | 1.510 | 1.525 | 1.536 | 1.524 | 0.026 |
| 2500 | 1.509 | 1.524 | 1.536 | 1.523 | 0.026 |
| 5000 | 1.509 | 1.523 | 1.535 | 1.523 | 0.026 |

The Abbe number is (n₅₈₉ − 1)/(n₄₈₆ − n₆₅₆) = 0.5314/0.00617 = 86. Infrared phonons and excitons, which are missing, would both lower it.

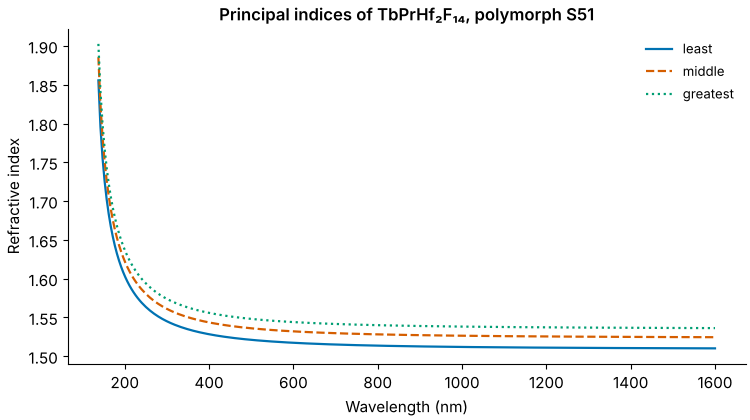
The three principal refractive indices where the crystal doesn't absorb by direct transitions, moved up by 1.56 eV to HSE06's gap. The lattice's part is left out.

Up to 6.84 eV the mean permittivity fits Sellmeier's form n² = 1.4312 + 0.8868 λ²/(λ² − 0.01036), with λ in µm, and misses by 1.9e-04 as a root mean square. From it come the group index, n − λ dn/dλ, and the dispersion of the group velocity, λ³/(2πc²) d²n/dλ². The lattice's part, which turns the dispersion negative in the infrared, is left out.

| Wavelength (nm) | Index | Group index | Dispersion (fs²/mm) |
| --- | --- | --- | --- |
| 193 | 1.631 | 1.921 | 433 |
| 248 | 1.580 | 1.717 | 224 |
| 355 | 1.548 | 1.604 | 117 |
| 405 | 1.542 | 1.583 | 96 |
| 486 | 1.536 | 1.564 | 75 |
| 589 | 1.531 | 1.550 | 60 |
| 656 | 1.530 | 1.544 | 53 |
| 1064 | 1.525 | 1.531 | 31 |
| 1550 | 1.524 | 1.526 | 21 |
| 2500 | 1.523 | 1.524 | 13 |

#### Excitons

The gap is indirect, so this is the exciton between the two band edges, and not the one that light makes directly. The band structure's run gave the edges' curvatures along x, y and z, as inverse masses in units of the free electron's: 0.241, 0.031, 0.084 for holes and 0.058, 0.142, 0.089 for electrons. Their means are 0.119 and 0.096, so the reduced mass is μ = 1/(0.119 + 0.096) = 4.651. With the electronic permittivity ε = 2.32, the hydrogen model binds an exciton by 13.606 eV × μ/ε² = 11779 meV, at a radius of 0.529 Å × ε/μ = 0.3 Å. That radius is under 8 Å, the least at which the model is trusted here, so the number only says that the exciton is tightly bound.

#### Error bars

Each value was found again from the coarser mesh's spectrum, and with the gap raised by its own error bar. Its error bar is the root of the sum of the two changes' squares. That covers the sampling of the Brillouin zone alone. The last column has each value with r²SCAN+rVV10's own gap, and so shows how much it hangs on the functional. Neither covers excitons, local fields or the lattice's motion.

|  | Finer mesh | Coarser mesh | Gap raised by its error bar | ± | With no shift |
| --- | --- | --- | --- | --- | --- |
| Mean electronic permittivity after the shift | 2.318 | 2.316 | 2.317 | 0.002 | 2.464 |
| Least principal permittivity | 2.277 | 2.275 | 2.276 | 0.002 | 2.416 |
| Greatest principal permittivity | 2.356 | 2.354 | 2.355 | 0.002 | 2.508 |
| Mean index at 589 nm | 1.5314 | 1.5309 | 1.5310 | 0.0007 | 1.5826 |
| Birefringence at 589 nm without local fields | 0.0267 | 0.0266 | 0.0267 | 0.0001 | 0.0301 |
| Abbe number | 86.1 | 86.1 | 86.3 | 0.2 | 64.4 |
| Energy at which absorption first reaches 1 per µm (eV) | 9.247 | 9.247 | 9.261 | 0.014 | 7.694 |
| Absorption 0.5 eV above the least direct gap (1/µm) | 10.00 | 10.10 | 9.70 | 0.32 | 8.33 |
| Absorption 1 eV above the least direct gap (1/µm) | 29.47 | 30.90 | 30.61 | 1.82 | 24.78 |
| Reflectance at 589 nm (%) | 4.41 | 4.40 | 4.40 | 0.01 | 5.09 |

The error bar of HSE06's gaps is the 0.0138 eV between its two meshes, and covers the mesh alone.

#### Limits

The shift rests on HSE06. Another hybrid can give another gap, which the error bars don't cover.

The exciton's radius is too small for the hydrogen model, so its binding is only a rough size.

Local fields differ between the axes, so they can change the birefringence by far more than its error bar here. A self-consistent response to a field includes them, and this spectrum doesn't.



Further known sources of error: the limited number of empty bands.

## Carrier masses of TbPrHf2F14 (S51)

The bands are VASP's, in r²SCAN, with a Hubbard U where the polymorph has one.

The values are those of state S51, which stands for the polymorph.

### The bands

The cell, in Å, is the one relaxed in r²SCAN+rVV10, with 36 atoms. Tensors below are in its Cartesian frame, directions in square brackets are the nearest short multiples of its vectors, within 8°, and k-points are fractions of its reciprocal vectors.

```
    4.6767    -0.0268     0.0372
    2.1899     9.8848     0.1220
    2.2476     1.8084     9.9415
```

The density was found in r²SCAN without spin–orbit coupling, in VASP, with plane waves to 500 eV on a 6×3×3 mesh. rVV10, which serves the forces, is left out.

VASP printed these iterations, with the energy, its change and the residuals:

```
       N       E                     dE             d eps       ncg     rms          rms(c)
DAV:   1    -0.553010211615E+03   -0.55301E+03   -0.11369E+01 13140   0.138E+01    0.756E+01
DAV:   2    -0.552705671934E+03    0.30454E+00   -0.13790E+00 14560   0.630E+00    0.480E+01
DAV:   3    -0.552708603156E+03   -0.29312E-02   -0.39037E-01 14300   0.245E+00    0.188E+00
DAV:   4    -0.552690108094E+03    0.18495E-01   -0.13075E-01 14560   0.198E+00    0.945E-01
DAV:   5    -0.552689437347E+03    0.67075E-03   -0.98741E-03 14300   0.467E-01    0.997E-01
DAV:   6    -0.552689467726E+03   -0.30378E-04   -0.58440E-04 13680   0.143E-01    0.394E-02
DAV:   7    -0.552689454318E+03    0.13408E-04   -0.57452E-05  7690   0.452E-02    0.192E-02
DAV:   8    -0.552689454529E+03   -0.21165E-06   -0.26364E-05  7000   0.407E-02
   1 F= -.55268945E+03 E0= -.55268945E+03  d E =-.610810E-38
```

Transport needs the bands' slopes within a few kT of each edge, which a uniform mesh smooths over where a valley is narrow. So the levels were found on a 10×4×4 mesh. No band bends sharply enough near an edge to need a finer spacing there. The mesh has 84 distinct k-points. 31 valence and 10 conduction bands come within 1.2 eV of the edges, and BoltzTraP2 fitted each by a Fourier series that reaches 83 Å in real space. The density, the levels and the fit took 526 s on 60 CPUs (AMD EPYC).

These are the levels in eV that VASP returned at those k-points, beginning with the nearest to either edge. V1 is the highest valence level and C1 the lowest conduction level.

| k | V3 | V2 | V1 | C1 | C2 | C3 |
| --- | --- | --- | --- | --- | --- | --- |
| (0, 0.5, 0.5) | −0.4887 | −0.3988 | −0.3681 | 7.1992 | 7.2884 | 7.4832 |
| (0, 0, 0) | −0.4810 | −0.3894 | −0.3574 | 7.2392 | 7.3039 | 7.4731 |
| (0, 0.25, 0) | −0.4796 | −0.3967 | −0.3607 | 7.2277 | 7.2926 | 7.4850 |
| (0, 0.25, 0.25) | −0.4852 | −0.3942 | −0.3627 | 7.2170 | 7.2997 | 7.4835 |
| (0.1, 0.5, 0.5) | −0.5054 | −0.4164 | −0.3817 | 7.2051 | 7.3043 | 7.4763 |
| (0, 0.5, 0) | −0.4785 | −0.4039 | −0.3639 | 7.2170 | 7.2835 | 7.5095 |
| (0, 0, 0.25) | −0.4888 | −0.3968 | −0.3648 | 7.2371 | 7.3043 | 7.4898 |
| (0, 0.5, 0.25) | −0.4825 | −0.4010 | −0.3665 | 7.2078 | 7.2863 | 7.4950 |
| (0.1, 0.5, −0.25) | −0.4985 | −0.4161 | −0.3847 | 7.2100 | 7.3049 | 7.4872 |
| (0, 0.25, −0.25) | −0.4856 | −0.4042 | −0.3687 | 7.2264 | 7.2905 | 7.5057 |
| (0, 0.25, 0.5) | −0.4924 | −0.4018 | −0.3707 | 7.2157 | 7.2975 | 7.5007 |
| (0.1, −0.25, 0.5) | −0.5094 | −0.4231 | −0.3823 | 7.2132 | 7.3186 | 7.4808 |
| (0.1, −0.25, −0.25) | −0.5014 | −0.4136 | −0.3797 | 7.2132 | 7.3212 | 7.4692 |
| (0, 0, 0.5) | −0.4961 | −0.4045 | −0.3729 | 7.2349 | 7.3054 | 7.5084 |
| (0.1, 0.5, 0.25) | −0.5002 | −0.4205 | −0.3761 | 7.2149 | 7.2992 | 7.4920 |
| (0.1, 0, 0) | −0.4981 | −0.4060 | −0.3734 | 7.2401 | 7.3168 | 7.4759 |
| (0.1, 0.25, 0.25) | −0.5032 | −0.4086 | −0.3749 | 7.2288 | 7.3051 | 7.4936 |
| (0.1, 0.25, 0) | −0.4962 | −0.4137 | −0.3755 | 7.2275 | 7.3058 | 7.4996 |
| (0.1, −0.25, 0) | −0.4964 | −0.4120 | −0.3763 | 7.2319 | 7.3089 | 7.4752 |
| (0.1, 0, 0.25) | −0.5056 | −0.4084 | −0.3772 | 7.2484 | 7.3112 | 7.4854 |
| (0.1, 0.5, 0) | −0.4950 | −0.4206 | −0.3781 | 7.2203 | 7.2989 | 7.5107 |
| (0.1, −0.25, 0.25) | −0.5018 | −0.4218 | −0.3783 | 7.2317 | 7.3069 | 7.4896 |
| (0.1, 0, −0.25) | −0.5042 | −0.4167 | −0.3815 | 7.2291 | 7.3263 | 7.4867 |
| (0.1, 0.25, −0.25) | −0.5004 | −0.4184 | −0.3868 | 7.2254 | 7.3087 | 7.5157 |
| (0.1, 0.25, 0.5) | −0.5083 | −0.4133 | −0.3861 | 7.2265 | 7.3084 | 7.5021 |
| (0.2, 0.5, −0.25) | −0.5273 | −0.4586 | −0.4227 | 7.2267 | 7.3438 | 7.4682 |
| (0.1, 0, 0.5) | −0.5115 | −0.4191 | −0.3862 | 7.2354 | 7.3231 | 7.4993 |
| (0.2, −0.25, −0.25) | −0.5306 | −0.4599 | −0.4185 | 7.2283 | 7.3531 | 7.4504 |
| (0.2, 0.5, 0.5) | −0.5402 | −0.4603 | −0.4168 | 7.2310 | 7.3232 | 7.4794 |
| (0.2, −0.25, 0.5) | −0.5359 | −0.4658 | −0.4161 | 7.2353 | 7.3365 | 7.4702 |
| (0.2, 0.5, 0) | −0.5297 | −0.4624 | −0.4135 | 7.2355 | 7.3340 | 7.4911 |
| (0.2, 0.25, −0.25) | −0.5338 | −0.4538 | −0.4235 | 7.2373 | 7.3444 | 7.5054 |
| (0.2, 0.25, 0) | −0.5338 | −0.4512 | −0.4112 | 7.2397 | 7.3324 | 7.5009 |
| (0.2, 0, −0.25) | −0.5335 | −0.4546 | −0.4185 | 7.2398 | 7.3535 | 7.4703 |
| (0.2, 0.5, 0.25) | −0.5396 | −0.4633 | −0.4084 | 7.2398 | 7.3163 | 7.5026 |
| (0.2, −0.25, 0) | −0.5265 | −0.4519 | −0.4140 | 7.2461 | 7.3488 | 7.4486 |
| (0.2, 0.25, 0.5) | −0.5426 | −0.4462 | −0.4200 | 7.2497 | 7.3295 | 7.4983 |
| (0.2, 0.25, 0.25) | −0.5408 | −0.4440 | −0.4079 | 7.2533 | 7.3166 | 7.5017 |
| (0.2, 0, 0) | −0.5341 | −0.4424 | −0.4108 | 7.2515 | 7.3449 | 7.4623 |
| (0.2, 0, 0.25) | −0.5381 | −0.4378 | −0.4108 | 7.2708 | 7.3297 | 7.4654 |
| (0.2, −0.25, 0.25) | −0.5308 | −0.4590 | −0.4110 | 7.2550 | 7.3309 | 7.4645 |
| (0.2, 0, 0.5) | −0.5398 | −0.4486 | −0.4190 | 7.2543 | 7.3441 | 7.4744 |
| (0.3, 0.5, −0.25) | −0.5491 | −0.5113 | −0.4728 | 7.2644 | 7.3629 | 7.4664 |
| (0.3, −0.25, −0.25) | −0.5437 | −0.5075 | −0.4675 | 7.2660 | 7.3580 | 7.4546 |
| (0.3, 0.5, 0) | −0.5466 | −0.5130 | −0.4639 | 7.2681 | 7.3711 | 7.4656 |
| (0.3, 0.25, 0) | −0.5567 | −0.4975 | −0.4567 | 7.2697 | 7.3594 | 7.4571 |
| (0.3, 0.25, −0.25) | −0.5632 | −0.4926 | −0.4678 | 7.2718 | 7.3647 | 7.4696 |
| (0.3, 0, −0.25) | −0.5532 | −0.4924 | −0.4571 | 7.2746 | 7.3596 | 7.4547 |
| (0.3, −0.25, 0) | −0.5440 | −0.5002 | −0.4613 | 7.2760 | 7.3861 | 7.4303 |
| (0.3, 0.5, 0.5) | −0.5612 | −0.5131 | −0.4619 | 7.2780 | 7.3270 | 7.4786 |
| (0.3, 0, 0) | −0.5478 | −0.4916 | −0.4498 | 7.2791 | 7.3666 | 7.4396 |
| (0.3, 0.5, 0.25) | −0.5574 | −0.5155 | −0.4542 | 7.2792 | 7.3362 | 7.4808 |
| (0.3, −0.25, 0.5) | −0.5489 | −0.4978 | −0.4618 | 7.2805 | 7.3382 | 7.4580 |
| (0.3, 0, 0.25) | −0.5618 | −0.4757 | −0.4459 | 7.3010 | 7.3565 | 7.4291 |
| (0.3, 0.25, 0.25) | −0.5729 | −0.4892 | −0.4491 | 7.2889 | 7.3332 | 7.4599 |
| (0.3, 0.25, 0.5) | −0.5813 | −0.4846 | −0.4591 | 7.2905 | 7.3411 | 7.4661 |
| (0.3, −0.25, 0.25) | −0.5496 | −0.4920 | −0.4557 | 7.2909 | 7.3594 | 7.4373 |
| (0.3, 0, 0.5) | −0.5653 | −0.4750 | −0.4546 | 7.2942 | 7.3528 | 7.4429 |
| (0.5, 0, 0.5) | −0.5835 | −0.5370 | −0.4561 | 7.3254 | 7.3835 | 7.4276 |
| (0.4, 0, 0.25) | −0.5725 | −0.5255 | −0.4579 | 7.3225 | 7.3835 | 7.4036 |
| (0.4, 0, 0.5) | −0.5827 | −0.5155 | −0.4586 | 7.3217 | 7.3718 | 7.4277 |
| (0.5, 0, 0.25) | −0.5841 | −0.5543 | −0.4596 | 7.3329 | 7.3663 | 7.4072 |
| (0.4, −0.25, −0.25) | −0.5719 | −0.5293 | −0.4944 | 7.3042 | 7.3585 | 7.4287 |
| (0.4, 0.5, −0.25) | −0.5623 | −0.5507 | −0.5166 | 7.3044 | 7.3685 | 7.4316 |
| (0.5, 0, 0) | −0.5818 | −0.5753 | −0.4632 | 7.3265 | 7.3745 | 7.3949 |
| (0.4, 0, 0) | −0.5742 | −0.5425 | −0.4638 | 7.3109 | 7.3723 | 7.4188 |
| (0.4, 0, −0.25) | −0.5847 | −0.5325 | −0.4639 | 7.3146 | 7.3613 | 7.4234 |
| (0.4, 0.25, 0) | −0.5729 | −0.5420 | −0.4882 | 7.3063 | 7.3762 | 7.4199 |
| (0.4, 0.5, 0) | −0.5658 | −0.5440 | −0.5173 | 7.3068 | 7.3962 | 7.4369 |
| (0.4, −0.25, 0) | −0.5620 | −0.5399 | −0.4906 | 7.3111 | 7.3904 | 7.4318 |
| (0.4, 0.5, 0.5) | −0.5641 | −0.5532 | −0.5028 | 7.3118 | 7.3450 | 7.4379 |
| (0.4, 0.5, 0.25) | −0.5714 | −0.5465 | −0.5033 | 7.3131 | 7.3663 | 7.4293 |
| (0.4, 0.25, −0.25) | −0.5870 | −0.5313 | −0.4894 | 7.3136 | 7.3732 | 7.4345 |
| (0.4, −0.25, 0.5) | −0.5807 | −0.5157 | −0.4867 | 7.3141 | 7.3544 | 7.4410 |
| (0.4, 0.25, 0.25) | −0.5737 | −0.5324 | −0.4819 | 7.3156 | 7.3579 | 7.4083 |
| (0.4, 0.25, 0.5) | −0.5861 | −0.5209 | −0.4833 | 7.3201 | 7.3612 | 7.4254 |
| (0.5, 0.5, 0.5) | −0.5751 | −0.5615 | −0.5174 | 7.3218 | 7.3512 | 7.4235 |
| (0.4, −0.25, 0.25) | −0.5706 | −0.5241 | −0.4824 | 7.3223 | 7.3957 | 7.4173 |
| (0.5, 0.25, 0.25) | −0.5808 | −0.5497 | −0.4913 | 7.3223 | 7.3579 | 7.4036 |
| (0.5, 0.5, 0) | −0.5695 | −0.5587 | −0.5339 | 7.3238 | 7.3943 | 7.4288 |
| (0.5, 0.5, 0.25) | −0.5729 | −0.5588 | −0.5258 | 7.3242 | 7.3720 | 7.4108 |
| (0.5, 0.25, 0) | −0.5780 | −0.5606 | −0.4929 | 7.3256 | 7.3851 | 7.4048 |
| (0.5, 0.25, 0.5) | −0.5860 | −0.5362 | −0.4862 | 7.3265 | 7.3610 | 7.4294 |
| (0.5, 0.25, −0.25) | −0.5857 | −0.5474 | −0.4882 | 7.3377 | 7.3799 | 7.4231 |

BoltzTraP2 returned −0.3574 eV for the valence band's top and 7.1992 eV for the conduction band's bottom. Their difference is a gap of 7.557 eV, against 7.551 eV in the run that relaxed the cell, which had rVV10 and other settings. The gap is left as it is, with no hybrid's correction.

A series can swing between its points, so 40 further k-points beside the edges were calculated and kept out of the fit:

| k | V1 calculated | V1 fitted | C1 calculated | C1 fitted |
| --- | --- | --- | --- | --- |
| (−0.004, 0.007, −0.018) | −0.3576 | −0.3575 | 7.2393 | 7.2392 |
| (0.011, −0.039, −0.013) | −0.3579 | −0.3577 | 7.2387 | 7.2387 |
| (−0.028, −0.024, 0.048) | −0.3596 | −0.3595 | 7.2381 | 7.2382 |
| (0.023, −0.102, 0.088) | −0.3604 | −0.3606 | 7.2397 | 7.2391 |
| (−0.004, 0.007, 0.232) | −0.3641 | −0.3640 | 7.2366 | 7.2367 |
| (0.011, −0.039, 0.237) | −0.3648 | −0.3648 | 7.2393 | 7.2390 |
| (−0.028, −0.024, 0.298) | −0.3696 | −0.3695 | 7.2344 | 7.2343 |
| (0.023, −0.102, 0.338) | −0.3703 | −0.3705 | 7.2355 | 7.2354 |
| (−0.004, 0.257, −0.018) | −0.3612 | −0.3612 | 7.2279 | 7.2278 |
| (0.011, 0.211, −0.013) | −0.3605 | −0.3604 | 7.2305 | 7.2304 |
| (−0.028, 0.226, 0.048) | −0.3613 | −0.3614 | 7.2278 | 7.2279 |
| (0.023, 0.148, 0.088) | −0.3592 | −0.3591 | 7.2323 | 7.2326 |
| (−0.004, 0.257, 0.232) | −0.3625 | −0.3624 | 7.2167 | 7.2167 |
| (0.011, 0.211, 0.237) | −0.3621 | −0.3621 | 7.2220 | 7.2222 |
| (−0.028, 0.226, 0.298) | −0.3660 | −0.3661 | 7.2152 | 7.2153 |
| (0.023, 0.148, 0.338) | −0.3672 | −0.3672 | 7.2281 | 7.2282 |
| (−0.004, −0.493, −0.018) | −0.3639 | −0.3639 | 7.2169 | 7.2169 |
| (0.011, 0.461, −0.013) | −0.3641 | −0.3641 | 7.2173 | 7.2173 |
| (−0.028, 0.476, 0.048) | −0.3654 | −0.3655 | 7.2167 | 7.2167 |
| (0.023, 0.398, 0.088) | −0.3632 | −0.3632 | 7.2165 | 7.2167 |
| (−0.004, −0.493, 0.232) | −0.3666 | −0.3666 | 7.2089 | 7.2089 |
| (0.011, 0.461, 0.237) | −0.3653 | −0.3653 | 7.2082 | 7.2082 |
| (−0.028, 0.476, 0.298) | −0.3690 | −0.3690 | 7.2045 | 7.2044 |
| (0.023, 0.398, 0.338) | −0.3662 | −0.3662 | 7.2055 | 7.2054 |
| (−0.004, −0.493, 0.482) | −0.3682 | −0.3682 | 7.1993 | 7.1993 |
| (0.011, 0.461, 0.487) | −0.3684 | −0.3683 | 7.1999 | 7.1999 |
| (−0.028, 0.476, −0.452) | −0.3690 | −0.3689 | 7.2001 | 7.2001 |
| (0.023, 0.398, −0.412) | −0.3710 | −0.3709 | 7.2058 | 7.2056 |
| (0.096, −0.493, 0.482) | −0.3802 | −0.3801 | 7.2046 | 7.2046 |
| (0.111, 0.461, 0.487) | −0.3850 | −0.3849 | 7.2090 | 7.2089 |
| (0.072, 0.476, −0.452) | −0.3765 | −0.3765 | 7.2029 | 7.2029 |
| (0.123, 0.398, −0.412) | −0.3930 | −0.3928 | 7.2150 | 7.2151 |
| (0.096, −0.493, −0.268) | −0.3835 | −0.3834 | 7.2086 | 7.2086 |
| (0.111, 0.461, −0.263) | −0.3891 | −0.3891 | 7.2121 | 7.2121 |
| (0.072, 0.476, −0.202) | −0.3767 | −0.3768 | 7.2119 | 7.2118 |
| (0.123, 0.398, −0.162) | −0.3909 | −0.3908 | 7.2194 | 7.2194 |
| (0.096, −0.243, 0.482) | −0.3813 | −0.3813 | 7.2145 | 7.2146 |
| (0.111, −0.289, 0.487) | −0.3847 | −0.3845 | 7.2117 | 7.2116 |
| (0.072, −0.274, −0.452) | −0.3757 | −0.3759 | 7.2081 | 7.2083 |
| (0.123, −0.352, −0.412) | −0.3885 | −0.3883 | 7.2067 | 7.2065 |

Over all the bands, weighted by how near each level is to its edge, the root mean square miss is 0.6 meV. The series doesn't overshoot the calculated edges.

### Valleys and band edges

A valley is a minimum of a band's distance from the gap. Minima with a barrier of under 15 meV between them count as one valley, which is placed at a point of symmetry if it holds one, and its depth is that of its lowest point. These lie within 0.3 eV of their edge. Copies are those that symmetry makes, less any that are joined in that way, and more copies or bands hold more carriers at the same energy.

| Carriers | k | Depth (eV) | Copies | Bands |
| --- | --- | --- | --- | --- |
| holes | (0, 0, 0) | 0.000 | 1 | 1 |
| holes | (0, 0, 0) | 0.032 | 1 | 1 |
| holes | (0, 0.5, 0) | 0.121 | 1 | 1 |
| holes | (0, 0.5, 0.5) | 0.170 | 1 | 1 |
| holes | (0, 0, 0) | 0.208 | 1 | 1 |
| holes | (0, 0, 0.5) | 0.262 | 1 | 1 |
| holes | (0, 0, 0.5) | 0.293 | 1 | 1 |
| electrons | (0, 0.5, 0.5) | 0.000 | 1 | 1 |
| electrons | (0, 0.5, 0) | 0.084 | 1 | 1 |
| electrons | (0.5, 0, 0) | 0.196 | 1 | 1 |
| electrons | (0.5, 0.5, 0) | 0.240 | 1 | 1 |

The highest valence band is 0.18 eV wide among the calculated points, and the lowest conduction band 0.14 eV.

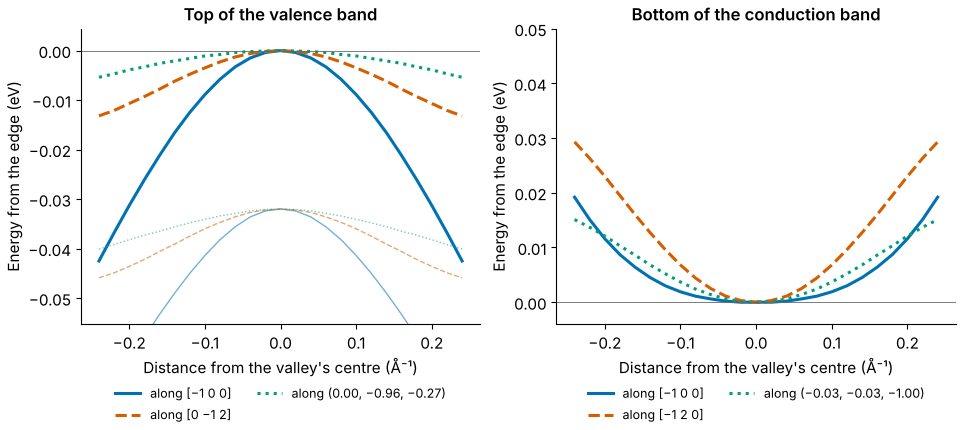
The interpolated bands of TbPrHf2F14 (S51) near each edge, in r²SCAN, along the three principal axes of that side's conductivity. Thick lines are the band at the edge, and thin ones any of the next three that come into view. The two panels have their own scales.

The band at the holes' edge, in eV from that edge, through k = (0, 0, 0):

| Distance (Å⁻¹) | Along [−1 0 0] | Along [0 −1 2] | Along (0.00, −0.96, −0.27) |
| --- | --- | --- | --- |
| −0.24 | −0.0425 | −0.0132 | −0.0054 |
| −0.22 | −0.0368 | −0.0121 | −0.0047 |
| −0.20 | −0.0313 | −0.0107 | −0.0039 |
| −0.18 | −0.0261 | −0.0093 | −0.0033 |
| −0.16 | −0.0212 | −0.0078 | −0.0026 |
| −0.14 | −0.0166 | −0.0062 | −0.0021 |
| −0.12 | −0.0125 | −0.0048 | −0.0016 |
| −0.10 | −0.0089 | −0.0035 | −0.0011 |
| −0.08 | −0.0058 | −0.0023 | −0.0008 |
| −0.06 | −0.0033 | −0.0013 | −0.0004 |
| −0.04 | −0.0015 | −0.0006 | −0.0002 |
| −0.02 | −0.0004 | −0.0002 | −0.0001 |
| 0.00 | 0.0000 | 0.0000 | 0.0000 |
| 0.02 | −0.0004 | −0.0002 | −0.0001 |
| 0.04 | −0.0015 | −0.0006 | −0.0002 |
| 0.06 | −0.0033 | −0.0013 | −0.0004 |
| 0.08 | −0.0058 | −0.0023 | −0.0008 |
| 0.10 | −0.0089 | −0.0035 | −0.0011 |
| 0.12 | −0.0125 | −0.0048 | −0.0016 |
| 0.14 | −0.0166 | −0.0062 | −0.0021 |
| 0.16 | −0.0212 | −0.0078 | −0.0026 |
| 0.18 | −0.0261 | −0.0093 | −0.0033 |
| 0.20 | −0.0313 | −0.0107 | −0.0039 |
| 0.22 | −0.0368 | −0.0121 | −0.0047 |
| 0.24 | −0.0425 | −0.0132 | −0.0054 |

Its rise is its mean move away from the gap at ±0.04 Å⁻¹, and a parabola has m/mₑ = 3.81 eV Å² × k² over that rise. These masses are the fitted series' at this one point, and the next section's average over all the warm carriers. A rise that is smaller than the fit's miss of 0.6 meV gives only a rough one.

| Along | Rise (meV) | Mass (mₑ) |
| --- | --- | --- |
| [−1 0 0] | 1.50 | 4.1 |
| [0 −1 2] | 0.60 | 10 |
| (0.00, −0.96, −0.27) | 0.20 | flat |

The band at the electrons' edge, in eV from that edge, through k = (0, 0.5, 0.5):

| Distance (Å⁻¹) | Along [−1 0 0] | Along [−1 2 0] | Along (−0.03, −0.03, −1.00) |
| --- | --- | --- | --- |
| −0.24 | 0.0192 | 0.0293 | 0.0151 |
| −0.22 | 0.0151 | 0.0263 | 0.0137 |
| −0.20 | 0.0116 | 0.0230 | 0.0121 |
| −0.18 | 0.0087 | 0.0195 | 0.0103 |
| −0.16 | 0.0064 | 0.0160 | 0.0086 |
| −0.14 | 0.0045 | 0.0127 | 0.0068 |
| −0.12 | 0.0030 | 0.0096 | 0.0052 |
| −0.10 | 0.0019 | 0.0068 | 0.0037 |
| −0.08 | 0.0011 | 0.0044 | 0.0024 |
| −0.06 | 0.0006 | 0.0025 | 0.0014 |
| −0.04 | 0.0002 | 0.0011 | 0.0006 |
| −0.02 | 0.0000 | 0.0003 | 0.0001 |
| 0.00 | 0.0000 | 0.0000 | 0.0000 |
| 0.02 | 0.0000 | 0.0003 | 0.0001 |
| 0.04 | 0.0002 | 0.0011 | 0.0006 |
| 0.06 | 0.0006 | 0.0025 | 0.0014 |
| 0.08 | 0.0011 | 0.0044 | 0.0024 |
| 0.10 | 0.0019 | 0.0068 | 0.0037 |
| 0.12 | 0.0030 | 0.0096 | 0.0052 |
| 0.14 | 0.0045 | 0.0127 | 0.0068 |
| 0.16 | 0.0064 | 0.0160 | 0.0086 |
| 0.18 | 0.0087 | 0.0195 | 0.0103 |
| 0.20 | 0.0116 | 0.0230 | 0.0121 |
| 0.22 | 0.0151 | 0.0263 | 0.0137 |
| 0.24 | 0.0192 | 0.0293 | 0.0151 |

Its rises and masses are found in the same way. A rise that is smaller than the fit's miss gives only a rough mass.

| Along | Rise (meV) | Mass (mₑ) |
| --- | --- | --- |
| [−1 0 0] | 0.20 | flat |
| [−1 2 0] | 1.10 | 5.5 |
| (−0.03, −0.03, −1.00) | 0.60 | 10 |

### Effective masses

The mass that counts for conduction averages over every valley and band that the carriers occupy. With one time τ between collisions, σ = ne²τ/m, so the calculated σ/τ and n give the tensor 1/m without any knowledge of τ.

For holes at 300 K, BoltzTraP2 returned these densities and conductivities, with σ/τ in 10¹⁶ S/(m s):

| Fermi level into the band (eV) | Holes per cm³ | xx | xy | xz | yy | yz | zz |
| --- | --- | --- | --- | --- | --- | --- | --- |
| −0.290 | 1.39×10¹⁶ | 0.0064 | 0.0000 | 0.0000 | 0.0002 | 0.0000 | 0.0003 |
| −0.270 | 3.01×10¹⁶ | 0.0139 | 0.0000 | 0.0000 | 0.0005 | −0.0001 | 0.0007 |
| −0.250 | 6.53×10¹⁶ | 0.0302 | 0.0000 | 0.0000 | 0.0010 | −0.0002 | 0.0016 |
| −0.230 | 1.41×10¹⁷ | 0.0655 | 0.0000 | −0.0001 | 0.0021 | −0.0004 | 0.0035 |
| −0.210 | 3.07×10¹⁷ | 0.1420 | −0.0001 | −0.0001 | 0.0046 | −0.0009 | 0.0076 |
| −0.190 | 6.65×10¹⁷ | 0.3077 | −0.0001 | −0.0003 | 0.0100 | −0.0020 | 0.0165 |
| −0.170 | 1.44×10¹⁸ | 0.6667 | −0.0003 | −0.0006 | 0.0216 | −0.0043 | 0.0358 |
| −0.150 | 3.12×10¹⁸ | 1.4441 | −0.0006 | −0.0012 | 0.0469 | −0.0093 | 0.0776 |
| −0.130 | 6.75×10¹⁸ | 3.1247 | −0.0012 | −0.0026 | 0.1015 | −0.0202 | 0.1678 |
| −0.110 | 1.46×10¹⁹ | 6.7478 | −0.0023 | −0.0055 | 0.2195 | −0.0436 | 0.3615 |
| −0.090 | 3.14×10¹⁹ | 14.5088 | −0.0038 | −0.0114 | 0.4734 | −0.0938 | 0.7735 |
| −0.070 | 6.71×10¹⁹ | 30.9129 | −0.0030 | −0.0224 | 1.0148 | −0.1996 | 1.6314 |

Between those rows, the 1.0×10¹⁷ holes per cm³ of a net doping of 10¹⁷ have this σ/τ, in the same unit:

```
    0.046298    -0.000019    -0.000039
   -0.000019     0.001501    -0.000299
   -0.000039    -0.000299     0.002490
```

Dividing by ne²/mₑ = 0.2818, also in that unit, gives 1/m in 1/mₑ:

```
    0.16430    -0.00007    -0.00014
   -0.00007     0.00533    -0.00106
   -0.00014    -0.00106     0.00884
```

Its principal masses are 6.1 along [1 0 0], over 30 along [0 −1 2] and over 30 along (0.00, 0.96, 0.27). The conductivity mass of grains side by side is their harmonic mean, 16.8 mₑ. The Fermi level lies 0.239 eV from the edge, inside the gap, where one parabolic band of free electrons would hold 2.43×10¹⁵ per cm³. The density-of-states mass is therefore (1.00×10¹⁷/2.43×10¹⁵)^(2/3) = 11.9 mₑ.

With four different tenths of the k-points left out of the fit, though never the two at the edges, the conductivity mass is 16.82, 16.83, 16.84 and 16.84. Its largest change, 0.027 mₑ, is taken as the error from the sampling.

For electrons at 300 K, BoltzTraP2 returned these densities and conductivities, with σ/τ in 10¹⁶ S/(m s):

| Fermi level into the band (eV) | Electrons per cm³ | xx | xy | xz | yy | yz | zz |
| --- | --- | --- | --- | --- | --- | --- | --- |
| −0.290 | 1.09×10¹⁶ | 0.0029 | 0.0001 | −0.0001 | 0.0013 | 0.0000 | 0.0007 |
| −0.270 | 2.36×10¹⁶ | 0.0063 | 0.0001 | −0.0001 | 0.0027 | 0.0000 | 0.0015 |
| −0.250 | 5.13×10¹⁶ | 0.0137 | 0.0002 | −0.0003 | 0.0059 | −0.0001 | 0.0032 |
| −0.230 | 1.11×10¹⁷ | 0.0297 | 0.0005 | −0.0007 | 0.0127 | −0.0002 | 0.0069 |
| −0.210 | 2.41×10¹⁷ | 0.0643 | 0.0011 | −0.0014 | 0.0276 | −0.0004 | 0.0149 |
| −0.190 | 5.22×10¹⁷ | 0.1394 | 0.0024 | −0.0031 | 0.0599 | −0.0009 | 0.0322 |
| −0.170 | 1.13×10¹⁸ | 0.3020 | 0.0052 | −0.0068 | 0.1297 | −0.0020 | 0.0698 |
| −0.150 | 2.45×10¹⁸ | 0.6541 | 0.0114 | −0.0147 | 0.2808 | −0.0043 | 0.1510 |
| −0.130 | 5.31×10¹⁸ | 1.4159 | 0.0246 | −0.0319 | 0.6070 | −0.0092 | 0.3266 |
| −0.110 | 1.15×10¹⁹ | 3.0597 | 0.0534 | −0.0688 | 1.3078 | −0.0196 | 0.7044 |
| −0.090 | 2.47×10¹⁹ | 6.5880 | 0.1157 | −0.1476 | 2.7982 | −0.0412 | 1.5099 |
| −0.070 | 5.28×10¹⁹ | 14.0781 | 0.2504 | −0.3129 | 5.8989 | −0.0839 | 3.1968 |

Between those rows, the 1.0×10¹⁷ electrons per cm³ of a net doping of 10¹⁷ have this σ/τ, in the same unit:

```
    0.026688     0.000464    -0.000602
    0.000464     0.011470    -0.000174
   -0.000602    -0.000174     0.006166
```

Dividing by ne²/mₑ = 0.2818, also in that unit, gives 1/m in 1/mₑ:

```
    0.09471     0.00165    -0.00213
    0.00165     0.04070    -0.00062
   -0.00213    -0.00062     0.02188
```

Its principal masses are 11 along [1 0 0], 25 along [−1 2 0] and over 30 along (0.03, 0.03, 1.00). The conductivity mass of grains side by side is their harmonic mean, 19.1 mₑ. The Fermi level lies 0.233 eV from the edge, inside the gap, where one parabolic band of free electrons would hold 3.09×10¹⁵ per cm³. The density-of-states mass is therefore (1.00×10¹⁷/3.09×10¹⁵)^(2/3) = 10.2 mₑ.

With four different tenths of the k-points left out of the fit, though never the two at the edges, the conductivity mass is 19.21, 19.10, 19.16 and 19.15. Its largest change, 0.14 mₑ, is taken as the error from the sampling. BoltzTraP2's four fits and sums, for both carriers, took 23 s on 4 CPUs (AMD EPYC).

Hotter carriers reach further from the edge, where a band is no longer a parabola and other valleys begin:

| Carriers | T (K) | Lightest | Middle | Heaviest | Conductivity mass | Density-of-states mass |
| --- | --- | --- | --- | --- | --- | --- |
| holes | 300 | 6.09 | over 30 | over 30 | 16.8 | 11.9 |
| holes | 600 | 9.09 | over 30 | over 30 | 24.3 | 10.6 |
| holes | 900 | 13.6 | over 30 | over 30 | over 30 | 10.3 |
| electrons | 300 | 10.5 | 24.6 | over 30 | 19.1 | 10.2 |
| electrons | 600 | 15.0 | over 30 | over 30 | over 30 | 8.99 |
| electrons | 900 | 21.3 | over 30 | over 30 | over 30 | 8.38 |

### The undoped crystal

A band holds carriers as N = 2(m kT/2πħ²)^(3/2) levels at its edge would, with m the density-of-states mass above. Heat then excites nᵢ = √(N_c N_v) exp(−E_g/2kT) of each kind. The gap is 7.557 eV, as these bands have it, with no hybrid's correction, which may make nᵢ too high, and is kept at its value for atoms at rest.

| T (K) | N_c (per cm³) | N_v (per cm³) | E_g/2kT | nᵢ (per cm³) | Fermi level above the valence top (eV) |
| --- | --- | --- | --- | --- | --- |
| 300 | 8.12×10²⁰ | 1.03×10²¹ | 146.15 | 3.09×10⁻⁴³ | 3.781 |
| 600 | 1.91×10²¹ | 2.47×10²¹ | 73.08 | 3.99×10⁻¹¹ | 3.785 |
| 900 | 3.17×10²¹ | 4.28×10²¹ | 48.72 | 2.56 | 3.790 |

### Limits

A mass's error bar is its largest change when a tenth of the k-points is left out of the fit. That covers the sampling alone, and not the functional or the model. Spin–orbit coupling is left out of S51, though heavy elements make up much of a band edge in the run that relaxed the cell, so that side's mass is uncertain. The 4f electrons are held in the core, so their levels and moments, which may trap or scatter carriers, are left out. No Boltzmann mobility is given for holes. The holes' conductivity mass is over 3 electron masses, so they would go only about an atomic spacing between collisions, and band transport doesn't describe them. No Boltzmann mobility is given for electrons. The electrons' conductivity mass is over 3 electron masses, so they would go only about an atomic spacing between collisions, and band transport doesn't describe them. Whether the crystal can be doped is a question for its defects.

## Thermoelectric transport in TbPrHf2F14 (S51)

The bands are VASP's, in r²SCAN, with a Hubbard U where the polymorph has one.

The values are those of state S51, which stands for the polymorph. The bands, and any rates of scattering, are those of the calculation of the carriers.

### From the bands alone

The Seebeck coefficient S is the mean entropy that a carrier takes with it, over its charge. It depends on how the time between collisions changes with energy, and not on its size, so with few carriers, all of one kind, the bands nearly settle it. Rigid bands are filled to each doping. Two simple models show how much it hangs on the scattering: one time for all carriers, and a rate in proportion to the density of states, as sound waves give. σ/τ is the conductivity for each second of that one time. A mean S is tr(σS)/tr σ, in which each direction counts by its conductivity, so off-diagonal terms can put it outside the three entries shown. The second model's rate can turn the sign of S, which is that model's doing and no prediction. Where heat excites about as many carriers as the doping gives, electrons and holes cancel in S, which then hangs on the gap and on the ratio of their times.

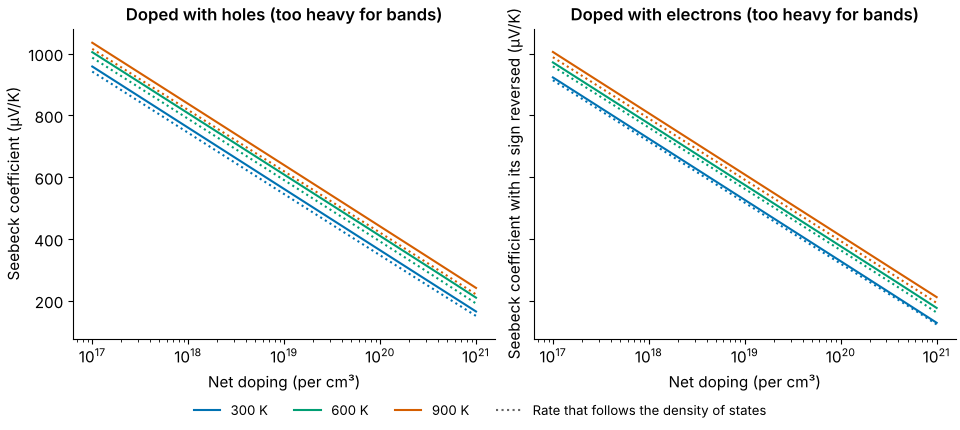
The Seebeck coefficient of TbPrHf2F14 (S51) from its bands alone, for grains side by side. Solid lines give every carrier the same time between collisions, and dotted ones a rate of scattering in proportion to the density of states. Where the carriers are too heavy for bands, the values are only formal.

With holes, which are too heavy for band transport, so that these are formal values, BoltzTraP2's sums give the following, with S in μV/K:

| T (K) | Net doping per cm³ | Fermi level into the band (eV) | S xx | S yy | S zz | Mean S | Mean S in the second model | σ/τ (S/(m s)) |
| --- | --- | --- | --- | --- | --- | --- | --- | --- |
| 300 | 10¹⁷ | −0.239 | +957 | +1070 | +914 | +958 | +942 | 1.68×10¹⁴ |
| 300 | 3×10¹⁷ | −0.211 | +863 | +976 | +820 | +864 | +847 | 5.03×10¹⁴ |
| 300 | 10¹⁸ | −0.179 | +759 | +872 | +716 | +760 | +744 | 1.68×10¹⁵ |
| 300 | 3×10¹⁸ | −0.151 | +664 | +778 | +621 | +665 | +649 | 5.03×10¹⁵ |
| 300 | 10¹⁹ | −0.120 | +561 | +674 | +518 | +562 | +545 | 1.68×10¹⁶ |
| 300 | 3×10¹⁹ | −0.091 | +466 | +580 | +423 | +467 | +451 | 5.02×10¹⁶ |
| 300 | 10²⁰ | −0.059 | +362 | +478 | +320 | +363 | +347 | 1.66×10¹⁷ |
| 300 | 3×10²⁰ | −0.029 | +267 | +387 | +228 | +269 | +253 | 4.91×10¹⁷ |
| 300 | 10²¹ | +0.010 | +161 | +291 | +136 | +165 | +151 | 1.55×10¹⁸ |
| 600 | 10¹⁷ | −0.523 | +998 | +1084 | +1018 | +1005 | +987 | 1.16×10¹⁴ |
| 600 | 3×10¹⁷ | −0.466 | +903 | +990 | +924 | +910 | +893 | 3.48×10¹⁴ |
| 600 | 10¹⁸ | −0.404 | +800 | +886 | +821 | +807 | +789 | 1.16×10¹⁵ |
| 600 | 3×10¹⁸ | −0.347 | +705 | +791 | +726 | +712 | +694 | 3.48×10¹⁵ |
| 600 | 10¹⁹ | −0.285 | +601 | +688 | +623 | +608 | +590 | 1.16×10¹⁶ |
| 600 | 3×10¹⁹ | −0.228 | +507 | +593 | +528 | +514 | +496 | 3.47×10¹⁶ |
| 600 | 10²⁰ | −0.165 | +403 | +489 | +425 | +410 | +392 | 1.15×10¹⁷ |
| 600 | 3×10²⁰ | −0.106 | +307 | +393 | +333 | +315 | +297 | 3.40×10¹⁷ |
| 600 | 10²¹ | −0.038 | +202 | +284 | +236 | +210 | +191 | 1.07×10¹⁸ |
| 900 | 10¹⁷ | −0.827 | +1026 | +1092 | +1079 | +1035 | +1015 | 8.01×10¹³ |
| 900 | 3×10¹⁷ | −0.742 | +932 | +998 | +985 | +941 | +921 | 2.40×10¹⁴ |
| 900 | 10¹⁸ | −0.649 | +828 | +895 | +882 | +837 | +817 | 8.01×10¹⁴ |
| 900 | 3×10¹⁸ | −0.563 | +734 | +800 | +788 | +743 | +723 | 2.40×10¹⁵ |
| 900 | 10¹⁹ | −0.470 | +630 | +696 | +684 | +639 | +619 | 8.00×10¹⁵ |
| 900 | 3×10¹⁹ | −0.385 | +535 | +601 | +590 | +544 | +524 | 2.40×10¹⁶ |
| 900 | 10²⁰ | −0.291 | +431 | +497 | +486 | +441 | +420 | 7.95×10¹⁶ |
| 900 | 3×10²⁰ | −0.204 | +336 | +402 | +393 | +346 | +325 | 2.35×10¹⁷ |
| 900 | 10²¹ | −0.106 | +232 | +296 | +292 | +241 | +220 | 7.46×10¹⁷ |

With four different tenths of the k-points left out of the fit, the mean S at 300 K and 10¹⁹ holes per cm³ is +561.4, +561.7, +562.0 and +561.7.

With electrons, which are too heavy for band transport, so that these are formal values, BoltzTraP2's sums give the following, with S in μV/K:

| T (K) | Net doping per cm³ | Fermi level into the band (eV) | S xx | S yy | S zz | Mean S | Mean S in the second model | σ/τ (S/(m s)) |
| --- | --- | --- | --- | --- | --- | --- | --- | --- |
| 300 | 10¹⁷ | −0.233 | −949 | −872 | −905 | −923 | −914 | 1.48×10¹⁴ |
| 300 | 3×10¹⁷ | −0.204 | −855 | −777 | −810 | −828 | −819 | 4.43×10¹⁴ |
| 300 | 10¹⁸ | −0.173 | −751 | −673 | −707 | −725 | −716 | 1.48×10¹⁵ |
| 300 | 3×10¹⁸ | −0.145 | −656 | −579 | −612 | −630 | −621 | 4.43×10¹⁵ |
| 300 | 10¹⁹ | −0.114 | −553 | −475 | −508 | −526 | −517 | 1.47×10¹⁶ |
| 300 | 3×10¹⁹ | −0.085 | −458 | −380 | −414 | −432 | −423 | 4.41×10¹⁶ |
| 300 | 10²⁰ | −0.053 | −353 | −275 | −310 | −328 | −320 | 1.45×10¹⁷ |
| 300 | 3×10²⁰ | −0.022 | −257 | −178 | −217 | −233 | −227 | 4.19×10¹⁷ |
| 300 | 10²¹ | +0.019 | −146 | −68 | −121 | −129 | −123 | 1.23×10¹⁸ |
| 600 | 10¹⁷ | −0.510 | −977 | −941 | −986 | −972 | −959 | 9.22×10¹³ |
| 600 | 3×10¹⁷ | −0.453 | −882 | −847 | −892 | −877 | −864 | 2.76×10¹⁴ |
| 600 | 10¹⁸ | −0.391 | −778 | −743 | −788 | −773 | −761 | 9.21×10¹⁴ |
| 600 | 3×10¹⁸ | −0.334 | −684 | −648 | −694 | −679 | −666 | 2.76×10¹⁵ |
| 600 | 10¹⁹ | −0.272 | −580 | −545 | −590 | −575 | −562 | 9.20×10¹⁵ |
| 600 | 3×10¹⁹ | −0.215 | −485 | −450 | −495 | −480 | −467 | 2.75×10¹⁶ |
| 600 | 10²⁰ | −0.152 | −381 | −346 | −392 | −376 | −363 | 9.09×10¹⁶ |
| 600 | 3×10²⁰ | −0.092 | −285 | −253 | −299 | −281 | −268 | 2.66×10¹⁷ |
| 600 | 10²¹ | −0.022 | −177 | −154 | −200 | −177 | −162 | 8.04×10¹⁷ |
| 900 | 10¹⁷ | −0.804 | −1002 | −999 | −1027 | −1005 | −988 | 6.45×10¹³ |
| 900 | 3×10¹⁷ | −0.718 | −907 | −904 | −932 | −911 | −894 | 1.93×10¹⁴ |
| 900 | 10¹⁸ | −0.625 | −804 | −801 | −828 | −807 | −790 | 6.45×10¹⁴ |
| 900 | 3×10¹⁸ | −0.540 | −709 | −706 | −734 | −712 | −695 | 1.93×10¹⁵ |
| 900 | 10¹⁹ | −0.446 | −605 | −602 | −630 | −609 | −592 | 6.44×10¹⁵ |
| 900 | 3×10¹⁹ | −0.361 | −511 | −508 | −535 | −514 | −497 | 1.93×10¹⁶ |
| 900 | 10²⁰ | −0.267 | −407 | −404 | −432 | −410 | −393 | 6.38×10¹⁶ |
| 900 | 3×10²⁰ | −0.180 | −311 | −311 | −338 | −315 | −298 | 1.87×10¹⁷ |
| 900 | 10²¹ | −0.079 | −206 | −213 | −236 | −212 | −193 | 5.81×10¹⁷ |

With four different tenths of the k-points left out of the fit, the mean S at 300 K and 10¹⁹ electrons per cm³ is −526.3, −526.3, −526.5 and −526.4.

### Limits

The error bar on a Seebeck coefficient from the bands alone is its largest change when a tenth of the k-points is left out of the fit. That covers the sampling alone, and not the functional or the model. Spin–orbit coupling is left out of S51, though heavy elements make up much of a band edge in the run that relaxed the cell, so that side's mass is uncertain. The 4f electrons are held in the core, so their levels and moments, which may trap or scatter carriers, are left out. No power factor is given for holes. The holes' conductivity mass is over 3 electron masses, so they would go only about an atomic spacing between collisions, and band transport doesn't describe them. No power factor is given for electrons. The electrons' conductivity mass is over 3 electron masses, so they would go only about an atomic spacing between collisions, and band transport doesn't describe them. The holes are so heavy that they may hop, and the Seebeck coefficient of a band then doesn't apply. The electrons are so heavy that they may hop, and the Seebeck coefficient of a band then doesn't apply. The bands are taken as rigid, and as they are at 0 K. Whether the crystal can be doped so far, or survives these temperatures, isn't decided here.
